# Simulated properties of Y2Ti3Pb3H30, polymorph S21

The nominal charges in Y2Ti3Pb3H30 are Y +3, Ti +4, Pb +4 and H -1. A structure search gave the polymorphs and their orderings their names. “The learned potential” is the interatomic potential of that search. PET-MAD and PET-OMat are open learned potentials, and are named wherever they're used. Our DFT code, like VASP, is a plane-wave DFT code. These logs supplement a report on the compound, whose other calculations supply the inputs that aren't derived here.

S21, an ordered state, as relaxed in r²SCAN+rVV10 with no U, in fractional coordinates:
P1; a 3.281, b 3.407, c 41.254, α 87.7, β 89.9, γ 90.0
Y 0.556 0.078 0.093
Y 0.058 0.612 0.021
Ti 0.588 0.189 0.865
Ti 0.561 0.141 0.963
Ti 0.071 0.664 0.914
H 0.634 0.386 0.619
H 0.657 0.424 0.511
H 0.153 0.902 0.578
H 0.621 0.236 0.632
H 0.053 0.829 0.456
H 0.147 0.943 0.469
H 0.576 0.678 0.887
H 0.570 0.653 0.938
H 0.559 0.116 0.013
H 0.057 0.097 0.053
H 0.557 0.596 0.055
H 0.057 0.578 0.092
H 0.063 0.153 0.938
H 0.081 0.176 0.890
H 0.559 0.630 0.985
H 0.060 0.130 0.985
H 0.157 0.725 0.673
H 0.079 0.778 0.565
H 0.551 0.345 0.414
H 0.612 0.489 0.401
H 0.593 0.413 0.309
H 0.046 0.006 0.361
H 0.563 0.297 0.524
H 0.673 0.218 0.740
H 0.056 0.062 0.124
H 0.086 0.199 0.844
H 0.534 0.510 0.293
H 0.102 0.881 0.347
H 0.584 0.317 0.725
H 0.094 0.846 0.686
Pb 0.115 0.717 0.808
Pb 0.556 0.542 0.167
Pb 0.054 0.014 0.224
Y has 10 or 12 H at 2.09–2.39 Å; Ti has 6 to 9 H at 1.86–2.05 Å; Pb has 0 or 2 H at 2.25 Å; H–H contacts of 0.74–0.75 Å.
By those neighbours, the Y polyhedra share corners, edges and faces with one another and form sheets; the Ti polyhedra share corners and edges with one another and form sheets; the Pb polyhedra share corners with one another and form isolated groups and chains. All the bonds between cations and anions together form isolated groups and sheets.

A calculation below may use another cell or other axes, or relax the structure again.

## Charges and bonding of Y2Ti3Pb3H30 in polymorph S21

It is one ordered structure, in space group P1.

Bader's analysis divides space at the surfaces across which the electron density has no gradient, so that each nucleus has a basin. The basins were found in the density of all electrons, rebuilt from the projector-augmented waves, with the weights of Yu and Trinkle in critic2. The smooth valence density was then added up in them, since a grid can't resolve the cusps at the nuclei.

The cell has 38 atoms, and these vectors in Å, which fix the axes x, y and z and all fractional coordinates: a₁ = (3.2810, -0.0005, -0.0046); a₂ = (0.0005, 3.4066, 0.0012); a₃ = (-0.0241, 1.6453, 41.2210). The density is that of r²SCAN+rVV10 in VASP at 600 eV, on a 10×10×1 mesh of k-points, and is tabulated on a grid of 60×60×720 points.

```
       N       E                     dE             d eps       ncg     rms          rms(c)
DAV:   1    -0.662246507528E+03   -0.66225E+03   -0.76363E+02 18632   0.747E+01    0.767E+01
DAV:   2    -0.898130757473E+04   -0.83191E+04   -0.10830E+05 20576   0.636E+02    0.389E+02
DAV:   3    -0.273211791913E+04    0.62492E+04   -0.72016E+03 19792   0.772E+02    0.242E+02
DAV:   4    -0.520235059025E+03    0.22119E+04   -0.48697E+03 21120   0.275E+02    0.878E+01
DAV:   5    -0.224138931675E+03    0.29610E+03   -0.79715E+03 20936   0.458E+02    0.775E+01
DAV:   6    -0.347515515381E+03   -0.12338E+03   -0.27038E+03 20552   0.356E+02    0.357E+01
DAV:   7    -0.367534103678E+03   -0.20019E+02   -0.38324E+02 20560   0.116E+02    0.213E+01
DAV:   8    -0.370650070222E+03   -0.31160E+01   -0.65122E+01 21088   0.455E+01    0.195E+01
DAV:   9    -0.367203556975E+03    0.34465E+01   -0.19359E+01 20032   0.160E+01    0.181E+01
DAV:  10    -0.368644933309E+03   -0.14414E+01   -0.12214E+01 20064   0.992E+00    0.154E+01
DAV:  11    -0.367755205898E+03    0.88973E+00   -0.72308E+00 18304   0.829E+00    0.128E+01
DAV:  12    -0.367152063396E+03    0.60314E+00   -0.14263E+00 17896   0.494E+00    0.123E+01
DAV:  13    -0.365796639659E+03    0.13554E+01   -0.11606E+00 19664   0.263E+00    0.111E+01
DAV:  14    -0.366076021187E+03   -0.27938E+00   -0.45677E-01 18448   0.198E+00    0.107E+01
DAV:  15    -0.362509118693E+03    0.35669E+01   -0.10462E+01 17688   0.965E+00    0.467E+00
DAV:  16    -0.362657351933E+03   -0.14823E+00   -0.45552E-01 18032   0.331E+00    0.459E+00
DAV:  17    -0.362420283569E+03    0.23707E+00   -0.15836E-01 19176   0.162E+00    0.407E+00
DAV:  18    -0.362364402539E+03    0.55881E-01   -0.50861E-02 18976   0.135E+00    0.413E+00
DAV:  19    -0.362124419360E+03    0.23998E+00   -0.30180E-01 17552   0.208E+00    0.301E+00
DAV:  20    -0.361822823392E+03    0.30160E+00   -0.48713E-01 17568   0.234E+00    0.196E+00
DAV:  21    -0.361784037387E+03    0.38786E-01   -0.74367E-02 17752   0.112E+00    0.180E+00
DAV:  22    -0.361769653253E+03    0.14384E-01   -0.86236E-03 18872   0.508E-01    0.175E+00
DAV:  23    -0.361630268353E+03    0.13938E+00   -0.15688E-01 16632   0.209E+00    0.164E+00
DAV:  24    -0.361570818943E+03    0.59449E-01   -0.11612E-01 17000   0.163E+00    0.967E-01
DAV:  25    -0.361560786136E+03    0.10033E-01   -0.17122E-02 18320   0.652E-01    0.863E-01
DAV:  26    -0.361562308714E+03   -0.15226E-02   -0.24458E-03 18416   0.237E-01    0.900E-01
DAV:  27    -0.361539146146E+03    0.23163E-01   -0.77457E-03 17064   0.510E-01    0.703E-01
DAV:  28    -0.361515195964E+03    0.23950E-01   -0.25642E-02 17656   0.926E-01    0.351E-01
DAV:  29    -0.361512365635E+03    0.28303E-02   -0.93794E-03 18576   0.420E-01    0.340E-01
DAV:  30    -0.361511886831E+03    0.47880E-03   -0.28861E-03 18352   0.244E-01    0.349E-01
DAV:  31    -0.361509130442E+03    0.27564E-02   -0.84953E-04 16816   0.180E-01    0.269E-01
DAV:  32    -0.361505330860E+03    0.37996E-02   -0.23371E-03 17048   0.338E-01    0.241E-01
DAV:  33    -0.361505114834E+03    0.21603E-03   -0.15602E-03 15752   0.135E-01    0.230E-01
DAV:  34    -0.361504456352E+03    0.65848E-03   -0.46363E-04 15656   0.986E-02    0.175E-01
DAV:  35    -0.361504029569E+03    0.42678E-03   -0.38280E-04 16216   0.984E-02    0.135E-01
DAV:  36    -0.361503507319E+03    0.52225E-03   -0.32652E-04 15248   0.905E-02    0.102E-01
DAV:  37    -0.361503268170E+03    0.23915E-03   -0.11423E-04 13928   0.577E-02    0.915E-02
DAV:  38    -0.361503067478E+03    0.20069E-03   -0.74282E-05 11912   0.490E-02    0.779E-02
DAV:  39    -0.361502574474E+03    0.49300E-03   -0.20661E-04 17168   0.882E-02    0.409E-02
DAV:  40    -0.361502413185E+03    0.16129E-03   -0.64926E-05 11920   0.421E-02    0.353E-02
DAV:  41    -0.361502404376E+03    0.88096E-05   -0.29272E-05  9760   0.263E-02
   1 F= -.36150240E+03 E0= -.36148545E+03  d E =-.339048E-01
```

This is critic2's table, with the atoms in order of atomic number. Volumes are in bohr³, each of 0.14818 Å³. The last column has the valence electrons in each basin, and the columns cp, ncp and mult, which label the sites, aren't used. Nor are Pop and Lap, the sums of the whole density and its Laplacian, which the cusps spoil.

```
* Integrated atomic properties
# Integrable properties 1 to 4
# Id   cp   ncp   Name  Z   mult     Volume            Pop             Lap          electrons
  1    1    1      H    1   --   8.44540322E+01  1.00499370E+00 -7.08868774E-02  1.00501600E+00
  2    2    2      H    1   --   8.55128283E+01  1.00755731E+00  2.55805287E-04  1.00796138E+00
  3    3    3      H    1   --   8.38230871E+01  9.95458714E-01 -2.01619635E-02  9.95573620E-01
  4    4    4      H    1   --   8.33188352E+01  9.94929785E-01 -7.88919358E-03  9.94835337E-01
  5    5    5      H    1   --   8.62119739E+01  1.01620923E+00 -6.76350724E-03  1.01563191E+00
  6    6    6      H    1   --   8.38899163E+01  9.83807076E-01  6.43612515E-03  9.83276033E-01
  7    7    7      H    1   --   4.55336780E+01  1.78454675E+00 -2.62869388E-02  1.78407216E+00
  8    8    8      H    1   --   4.13196781E+01  1.72320084E+00  3.74490287E-02  1.72341223E+00
  9    9    9      H    1   --   4.16736058E+01  1.56904087E+00  8.63035894E-03  1.56940451E+00
  10   10   10     H    1   --   4.60041732E+01  1.65901731E+00 -4.40054433E-02  1.65915137E+00
  11   11   11     H    1   --   4.56896536E+01  1.65719892E+00 -2.70654509E-02  1.65739885E+00
  12   12   12     H    1   --   5.09203123E+01  1.61314609E+00 -5.02539984E-02  1.61338742E+00
  13   13   13     H    1   --   4.08502014E+01  1.71369170E+00  7.20211207E-02  1.71395272E+00
  14   14   14     H    1   --   4.05629904E+01  1.71335678E+00  3.42720736E-02  1.71300746E+00
  15   15   15     H    1   --   3.96372942E+01  1.64077923E+00  5.32772192E-03  1.64136236E+00
  16   16   16     H    1   --   3.91115906E+01  1.64188130E+00 -6.14509635E-03  1.64245293E+00
  17   17   17     H    1   --   8.38039797E+01  1.00966857E+00  3.93279307E-02  1.00947317E+00
  18   18   18     H    1   --   8.48816394E+01  1.00450779E+00  8.77237387E-03  1.00484631E+00
  19   19   19     H    1   --   8.45223566E+01  9.95931029E-01  2.71617859E-02  9.93452924E-01
  20   20   20     H    1   --   8.39713251E+01  1.00430029E+00 -2.12166802E-02  1.00158656E+00
  21   21   21     H    1   --   8.25387585E+01  9.99525333E-01  3.54876330E-03  9.99170116E-01
  22   22   22     H    1   --   8.34489342E+01  1.00968653E+00 -4.10259583E-02  1.00766910E+00
  23   23   23     H    1   --   8.40147435E+01  9.92539777E-01 -3.73189444E-03  9.92709985E-01
  24   24   24     H    1   --   7.88956212E+01  1.02598928E+00 -1.10320495E-01  1.02578467E+00
  25   25   25     H    1   --   5.26729980E+01  1.62279147E+00 -4.20246431E-02  1.62288914E+00
  26   26   26     H    1   --   4.06736763E+01  1.61154043E+00 -5.88552015E-01  1.61098670E+00
  27   27   27     H    1   --   8.01887643E+01  1.01914783E+00 -4.88234695E-02  1.01874035E+00
  28   28   28     H    1   --   8.11854892E+01  9.90728026E-01  1.29172479E-01  9.88959307E-01
  29   29   29     H    1   --   8.20343154E+01  9.91286892E-01 -8.27550601E-02  9.91175165E-01
  30   30   30     H    1   --   8.16581526E+01  9.90590390E-01  1.32200561E-01  9.90236481E-01
  31   31   31     Ti   22  --   7.88136877E+01  2.06885243E+01 -5.60849635E-02  1.06341903E+01
  32   32   32     Ti   22  --   6.63902273E+01  1.97321622E+01  8.81808668E-03  1.04945236E+01
  33   33   33     Ti   22  --   7.06760768E+01  2.16995503E+01 -4.60468275E-02  1.05659321E+01
  34   34   34     Y    39  --   9.71451061E+01  3.57332342E+01  4.88603622E-02  9.22021354E+00
  35   35   35     Y    39  --   8.80122915E+01  3.59724298E+01  8.49148371E-02  9.17271753E+00
  36   36   36     Pb   82  --   2.45290181E+02  9.29720912E+01  6.61735084E-01  1.59526572E+01
  37   37   37     Pb   82  --   1.91848558E+02  7.65555517E+01  8.22359863E-02  1.60155500E+01
  38   38   38     Pb   82  --   2.47900178E+02  8.38762580E+01 -9.11000083E-02  1.59666398E+01
------------------------------------------------------------------------------------------------
  Sum                            3.10908091E+03  4.25216851E+02  6.23789909E-12  1.36000000E+02
```

critic2 took 11.3 s, reading the grids included, with 16 threads (AMD EPYC).

The basins hold 136.000 of the cell's 136 valence electrons, and fill 460.72 of its 460.72 Å³. An atom's charge is the valence count that the calculation gives it, less the electrons N in its basin. Its radius is that of a sphere of the basin's volume.

| Site | Atoms | Fractional position | Valence | N | Charge (e) | Volume (Å³) | Radius (Å) |
| --- | --- | --- | --- | --- | --- | --- | --- |
| Y1 | 1 | 0.556 0.922 0.907 | 11 | 9.220 | +1.780 | 14.40 | 1.51 |
| Y2 | 1 | 0.058 0.388 0.979 | 11 | 9.173 | +1.827 | 13.04 | 1.46 |
| Ti1 | 1 | 0.588 0.811 0.135 | 12 | 10.634 | +1.366 | 11.68 | 1.41 |
| Ti2 | 1 | 0.561 0.859 0.037 | 12 | 10.495 | +1.505 | 9.84 | 1.33 |
| Ti3 | 1 | 0.071 0.336 0.086 | 12 | 10.566 | +1.434 | 10.47 | 1.36 |
| H1 | 1 | 0.634 0.615 0.381 | 1 | 1.005 | -0.005 | 12.51 | 1.44 |
| H2 | 1 | 0.657 0.576 0.489 | 1 | 1.008 | -0.008 | 12.67 | 1.45 |
| H3 | 1 | 0.153 0.098 0.422 | 1 | 0.996 | +0.004 | 12.42 | 1.44 |
| H4 | 1 | 0.621 0.764 0.368 | 1 | 0.995 | +0.005 | 12.35 | 1.43 |
| H5 | 1 | 0.053 0.171 0.544 | 1 | 1.016 | -0.016 | 12.78 | 1.45 |
| H6 | 1 | 0.147 0.057 0.531 | 1 | 0.983 | +0.017 | 12.43 | 1.44 |
| H7 | 1 | 0.576 0.322 0.113 | 1 | 1.784 | -0.784 | 6.75 | 1.17 |
| H8 | 1 | 0.570 0.347 0.062 | 1 | 1.723 | -0.723 | 6.12 | 1.13 |
| H9 | 1 | 0.559 0.884 0.987 | 1 | 1.569 | -0.569 | 6.18 | 1.14 |
| H10 | 1 | 0.057 0.903 0.947 | 1 | 1.659 | -0.659 | 6.82 | 1.18 |
| H11 | 1 | 0.557 0.404 0.945 | 1 | 1.657 | -0.657 | 6.77 | 1.17 |
| H12 | 1 | 0.057 0.422 0.908 | 1 | 1.613 | -0.613 | 7.55 | 1.22 |
| H13 | 1 | 0.063 0.847 0.062 | 1 | 1.714 | -0.714 | 6.05 | 1.13 |
| H14 | 1 | 0.081 0.824 0.110 | 1 | 1.713 | -0.713 | 6.01 | 1.13 |
| H15 | 1 | 0.559 0.370 0.015 | 1 | 1.641 | -0.641 | 5.87 | 1.12 |
| H16 | 1 | 0.060 0.870 0.015 | 1 | 1.643 | -0.643 | 5.80 | 1.11 |
| H17 | 1 | 0.157 0.275 0.327 | 1 | 1.010 | -0.010 | 12.42 | 1.44 |
| H18 | 1 | 0.079 0.222 0.435 | 1 | 1.005 | -0.005 | 12.58 | 1.44 |
| H19 | 1 | 0.551 0.655 0.586 | 1 | 0.994 | +0.006 | 12.52 | 1.44 |
| H20 | 1 | 0.612 0.511 0.599 | 1 | 1.002 | -0.002 | 12.44 | 1.44 |
| H21 | 1 | 0.593 0.587 0.691 | 1 | 0.999 | +0.001 | 12.23 | 1.43 |
| H22 | 1 | 0.046 0.994 0.639 | 1 | 1.008 | -0.008 | 12.37 | 1.43 |
| H23 | 1 | 0.563 0.703 0.476 | 1 | 0.993 | +0.007 | 12.45 | 1.44 |
| H24 | 1 | 0.673 0.782 0.260 | 1 | 1.026 | -0.026 | 11.69 | 1.41 |
| H25 | 1 | 0.056 0.938 0.876 | 1 | 1.623 | -0.623 | 7.81 | 1.23 |
| H26 | 1 | 0.086 0.801 0.156 | 1 | 1.611 | -0.611 | 6.03 | 1.13 |
| H27 | 1 | 0.534 0.490 0.707 | 1 | 1.019 | -0.019 | 11.88 | 1.42 |
| H28 | 1 | 0.102 0.119 0.653 | 1 | 0.989 | +0.011 | 12.03 | 1.42 |
| H29 | 1 | 0.584 0.683 0.275 | 1 | 0.991 | +0.009 | 12.16 | 1.43 |
| H30 | 1 | 0.094 0.154 0.314 | 1 | 0.990 | +0.010 | 12.10 | 1.42 |
| Pb1 | 1 | 0.115 0.283 0.192 | 16 | 15.953 | +0.047 | 36.35 | 2.05 |
| Pb2 | 1 | 0.556 0.458 0.833 | 16 | 16.016 | -0.016 | 28.43 | 1.89 |
| Pb3 | 1 | 0.053 0.986 0.776 | 16 | 15.967 | +0.033 | 36.73 | 2.06 |

For an error bar the charges were found again in r²SCAN with lighter settings: 500 eV, a 7×7×1 mesh, a grid of 48×48×576 points and no rVV10.

```
* Integrated atomic properties
# Integrable properties 1 to 4
# Id   cp   ncp   Name  Z   mult     Volume            Pop             Lap          electrons
  1    1    1      H    1   --   8.43058947E+01  1.00191374E+00  1.88417768E-03  1.00172926E+00
  2    2    2      H    1   --   8.40054322E+01  9.86647203E-01  1.44231283E-04  9.86461977E-01
  3    3    3      H    1   --   8.30852006E+01  9.85014582E-01 -5.54471588E-03  9.85208945E-01
  4    4    4      H    1   --   8.35582346E+01  9.98106950E-01  2.55846457E-03  9.98272104E-01
  5    5    5      H    1   --   8.51874128E+01  1.00171326E+00 -6.64991424E-04  1.00156934E+00
  6    6    6      H    1   --   8.48870666E+01  9.98341069E-01  8.84818104E-04  9.98097009E-01
  7    7    7      H    1   --   4.55892895E+01  1.78721976E+00 -3.19520100E-02  1.78594560E+00
  8    8    8      H    1   --   4.13256531E+01  1.72659242E+00 -1.49854572E-02  1.72417473E+00
  9    9    9      H    1   --   4.18423078E+01  1.57495775E+00 -3.21238287E-04  1.57450837E+00
  10   10   10     H    1   --   4.60388272E+01  1.66018827E+00 -3.02840243E-02  1.66061943E+00
  11   11   11     H    1   --   4.57358793E+01  1.65869070E+00 -1.94617656E-01  1.65878458E+00
  12   12   12     H    1   --   5.10850484E+01  1.61790228E+00  1.44145939E-01  1.61785382E+00
  13   13   13     H    1   --   4.08661069E+01  1.71741605E+00 -8.46139644E-03  1.71508392E+00
  14   14   14     H    1   --   4.06156876E+01  1.71612035E+00 -1.62677593E-02  1.71491024E+00
  15   15   15     H    1   --   3.96559267E+01  1.64395005E+00 -2.96136355E-01  1.64230861E+00
  16   16   16     H    1   --   3.91375316E+01  1.64489460E+00  9.51693873E-02  1.64318504E+00
  17   17   17     H    1   --   8.29111832E+01  9.95466367E-01 -7.08181833E-04  9.95182573E-01
  18   18   18     H    1   --   8.55844089E+01  1.01496264E+00  4.36297826E-04  1.01482107E+00
  19   19   19     H    1   --   8.47320686E+01  9.97101548E-01  1.10414710E-02  9.96449833E-01
  20   20   20     H    1   --   8.40124893E+01  1.00285870E+00 -8.93895559E-03  1.00292201E+00
  21   21   21     H    1   --   8.33207809E+01  1.01304740E+00  5.13054165E-02  1.01355030E+00
  22   22   22     H    1   --   8.25798748E+01  9.95397653E-01 -1.09112570E-02  9.96061772E-01
  23   23   23     H    1   --   8.54268941E+01  1.01332067E+00  9.00559302E-04  1.01345996E+00
  24   24   24     H    1   --   7.70236126E+01  9.94253043E-01 -1.56010285E-02  9.94253378E-01
  25   25   25     H    1   --   5.25169286E+01  1.62152835E+00  6.74325486E-02  1.62143981E+00
  26   26   26     H    1   --   4.07485940E+01  1.61436969E+00  6.75847360E-02  1.61322596E+00
  27   27   27     H    1   --   7.96454164E+01  1.00472597E+00  2.47825019E-01  1.00457989E+00
  28   28   28     H    1   --   8.22748969E+01  1.00481009E+00 -5.88469114E-02  1.00433078E+00
  29   29   29     H    1   --   8.40292014E+01  1.02227663E+00  1.25396664E-03  1.02210424E+00
  30   30   30     H    1   --   8.26030257E+01  1.00476158E+00  9.64968353E-03  1.00492699E+00
  31   31   31     Ti   22  --   7.90524472E+01  2.06850296E+01 -6.46341947E-02  1.06380782E+01
  32   32   32     Ti   22  --   6.62646602E+01  2.06871354E+01  1.58555641E-01  1.04925444E+01
  33   33   33     Ti   22  --   7.06866644E+01  1.98185868E+01  3.88705104E-02  1.05629522E+01
  34   34   34     Y    39  --   9.70291007E+01  3.57634618E+01 -4.82293596E-01  9.21683158E+00
  35   35   35     Y    39  --   8.79156388E+01  3.58521716E+01  1.20249486E-02  9.16860614E+00
  36   36   36     Pb   82  --   2.44675455E+02  7.45238836E+01  4.46713204E-02  1.59449084E+01
  37   37   37     Pb   82  --   1.91853317E+02  8.15185140E+01  4.94119912E-01  1.60121443E+01
  38   38   38     Pb   82  --   2.47272753E+02  7.68391983E+01 -2.09289321E-01  1.59579140E+01
------------------------------------------------------------------------------------------------
  Sum                            3.10908091E+03  4.03706530E+02 -3.26633165E-12  1.36000001E+02
```

critic2 took 4.2 s, reading the grids included, with 16 threads (AMD EPYC).

The error bar is the size of the change in each element's mean. It covers the settings, but neither the functional nor the choice of how to divide space.

| Element | First run (e) | Lighter settings (e) | ± |
| --- | --- | --- | --- |
| Y | +1.804 | +1.807 | 0.004 |
| Ti | +1.435 | +1.435 | 0.000 |
| H | -0.266 | -0.267 | 0.001 |
| Pb | +0.022 | +0.028 | 0.007 |

Hirshfeld's rule divides space otherwise. It shares the density at each point among the atoms in proportion to their free, neutral densities, and usually gives smaller charges. Here it was applied to the smooth valence density of the first run.

```
* Integrated atomic properties
# Integrable properties 1 to 4
# Id   cp   ncp   Name  Z   mult     Volume            Pop             Lap          electrons
  1    1    1      H    1   --   8.40870291E+01  1.00059340E+00 -9.49257326E-04  1.00058872E+00
  2    2    2      H    1   --   8.48475933E+01  1.00079246E+00 -7.70282251E-04  1.00110945E+00
  3    3    3      H    1   --   8.41937945E+01  9.99294490E-01  6.41196205E-04  9.99445425E-01
  4    4    4      H    1   --   8.37728644E+01  9.99506549E-01  1.12165233E-03  9.99437283E-01
  5    5    5      H    1   --   8.50673643E+01  1.00057874E+00 -1.27830261E-03  9.99898052E-01
  6    6    6      H    1   --   8.50497441E+01  9.99311319E-01  9.29489341E-04  9.98829377E-01
  7    7    7      H    1   --   2.30594530E+01  1.12684904E+00  1.74606013E-01  1.12449128E+00
  8    8    8      H    1   --   2.20892109E+01  1.11669025E+00  1.84454473E-01  1.11471859E+00
  9    9    9      H    1   --   2.47586061E+01  1.08503336E+00 -6.88109433E-02  1.08258390E+00
  10   10   10     H    1   --   2.62742214E+01  1.13597083E+00 -1.39324860E-01  1.13225312E+00
  11   11   11     H    1   --   2.62581470E+01  1.13500214E+00 -1.28586966E-01  1.13128751E+00
  12   12   12     H    1   --   2.94076283E+01  1.11515463E+00 -1.74144474E-01  1.11262662E+00
  13   13   13     H    1   --   2.20109376E+01  1.11603812E+00  1.86321062E-01  1.11409880E+00
  14   14   14     H    1   --   2.21221235E+01  1.12231059E+00  2.05589251E-01  1.12000282E+00
  15   15   15     H    1   --   2.27847589E+01  1.11786569E+00  6.92325784E-02  1.11517599E+00
  16   16   16     H    1   --   2.24455389E+01  1.12114201E+00  9.78374936E-02  1.11843996E+00
  17   17   17     H    1   --   8.30187863E+01  1.00069220E+00 -2.21790920E-03  1.00045925E+00
  18   18   18     H    1   --   8.44444387E+01  1.00043749E+00 -1.17906514E-03  1.00072473E+00
  19   19   19     H    1   --   8.47293576E+01  1.00031781E+00  4.62846379E-04  9.97892315E-01
  20   20   20     H    1   --   8.39412593E+01  1.00039870E+00  3.99111440E-04  9.97767804E-01
  21   21   21     H    1   --   8.28205686E+01  1.00475755E+00 -4.89896168E-03  1.00433909E+00
  22   22   22     H    1   --   8.27295695E+01  1.00170993E+00 -2.95271054E-03  9.99714830E-01
  23   23   23     H    1   --   8.46196752E+01  9.99473893E-01  1.29251746E-03  9.99692920E-01
  24   24   24     H    1   --   7.93890083E+01  1.01675969E+00 -9.90197400E-03  1.01646777E+00
  25   25   25     H    1   --   3.28636194E+01  1.17937301E+00 -1.17268431E-01  1.17564022E+00
  26   26   26     H    1   --   2.48774722E+01  1.14006990E+00  2.17382771E-01  1.13442983E+00
  27   27   27     H    1   --   8.11487194E+01  1.01779837E+00 -8.29282073E-03  1.01732596E+00
  28   28   28     H    1   --   8.22687678E+01  9.98934760E-01  2.48189157E-03  9.97193284E-01
  29   29   29     H    1   --   8.23674297E+01  1.00303983E+00 -4.27073083E-03  1.00292718E+00
  30   30   30     H    1   --   8.25267982E+01  9.99328897E-01  6.87923171E-04  9.99039641E-01
  31   31   31     Ti   22  --   1.23327695E+02  2.18949861E+01 -3.86062303E-02  1.18363185E+01
  32   32   32     Ti   22  --   1.07073157E+02  2.10020989E+01 -5.09576373E-01  1.17673365E+01
  33   33   33     Ti   22  --   1.09754219E+02  2.29172344E+01 -3.80599302E-01  1.17874089E+01
  34   34   34     Y    39  --   1.60672556E+02  3.72046556E+01  6.83901539E-01  1.06962826E+01
  35   35   35     Y    39  --   1.39797508E+02  3.74398463E+01  4.01939147E-01  1.06534632E+01
  36   36   36     Pb   82  --   2.36555940E+02  9.28752208E+01 -3.83754705E-01  1.58676230E+01
  37   37   37     Pb   82  --   1.86045283E+02  7.64462444E+01 -2.65202698E-01  1.59111487E+01
  38   38   38     Pb   82  --   2.45880067E+02  8.38813390E+01  1.33060394E-02  1.59718172E+01
------------------------------------------------------------------------------------------------
  Sum                            3.10908091E+03  4.25216851E+02 -1.33591683E-10  1.36000000E+02
```

critic2 took 22.8 s, reading the grids included, with 16 threads (AMD EPYC).

| Element | Valence | Mean N | Hirshfeld charge (e) | Bader charge (e) |
| --- | --- | --- | --- | --- |
| Y | 11 | 10.675 | +0.325 | +1.804 |
| Ti | 12 | 11.797 | +0.203 | +1.435 |
| H | 1 | 1.050 | -0.050 | -0.266 |
| Pb | 16 | 15.917 | +0.083 | +0.022 |

The nominal charges are oxidation states that were assumed with the composition, and not calculated, so they need not be this structure's. Against them the mean Bader charges are Y +1.80 for +3 (60%), Ti +1.44 for +4 (36%), H -0.27 for -1 (27%) and Pb +0.02 for +4 (1%).

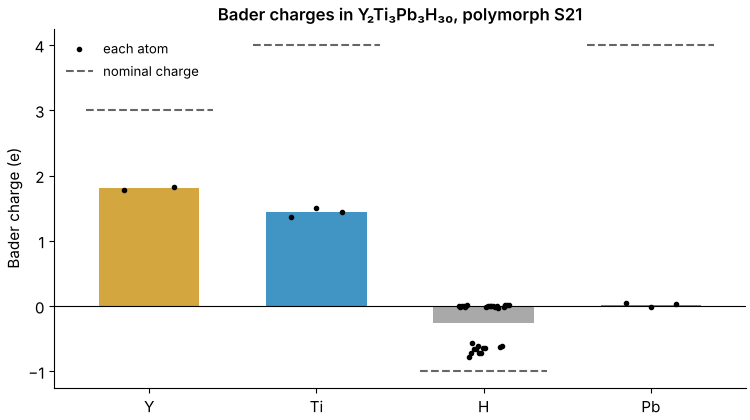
The Bader charge of each atom (dots) and each element's mean (bars), with the assumed nominal charges (dashed).

Neighbours are pairs with no third atom in the sphere that they span, and within 1.2 times either atom's nearest distance, with each distance scaled by the two covalent radii. A contact with under a fifth of the density of the densest one between the same elements is left out, as is one whose line dips twice. Along each pair's straight line the density of all electrons was interpolated, and its least value found. That lies close to the bond critical point of an unbent bond. It is low where closed shells touch, and higher where electrons are shared. Its place divides the distance into two radii.

| Pair | Distance (Å) | In the cell | Least density (e/Å³) | First radius (Å) | Second radius (Å) |
| --- | --- | --- | --- | --- | --- |
| H1–H4 | 0.744 | 1 | 1.847 | 0.37 | 0.37 |
| H2–H23 | 0.744 | 1 | 1.847 | 0.37 | 0.37 |
| H5–H6 | 0.744 | 1 | 1.848 | 0.37 | 0.37 |
| H17–H30 | 0.744 | 1 | 1.846 | 0.37 | 0.37 |
| H18–H3 | 0.744 | 1 | 1.847 | 0.37 | 0.37 |
| H19–H20 | 0.744 | 1 | 1.848 | 0.37 | 0.37 |
| H22–H28 | 0.744 | 1 | 1.846 | 0.37 | 0.37 |
| H21–H27 | 0.746 | 1 | 1.832 | 0.37 | 0.37 |
| H24–H29 | 0.746 | 1 | 1.833 | 0.37 | 0.37 |
| Ti1–H26 | 1.858 | 1 | 0.403 | 1.11 | 0.74 |
| Ti1–H26 | 1.869 | 1 | 0.388 | 1.10 | 0.77 |
| Ti2–H16 | 1.877 | 2 | 0.382 | 1.11 | 0.77 |
| Ti1–H14 | 1.920 | 1 | 0.351 | 1.11 | 0.81 |
| Ti2–H15 | 1.921 | 2 | 0.346 | 1.11 | 0.81 |
| Ti3–H8 | 1.923 | 1 | 0.344 | 1.12 | 0.81 |
| Ti1–H7 | 1.925 | 1 | 0.351 | 1.14 | 0.79 |
| Ti1–H7 | 1.926 | 1 | 0.351 | 1.14 | 0.79 |
| Ti3–H8 | 1.926 | 1 | 0.348 | 1.12 | 0.81 |
| Ti2–H13 | 1.933 | 1 | 0.340 | 1.12 | 0.81 |
| Ti2–H13 | 1.946 | 1 | 0.332 | 1.13 | 0.82 |
| Ti1–H14 | 1.951 | 1 | 0.331 | 1.13 | 0.82 |
| Ti3–H14 | 1.966 | 2 | 0.322 | 1.14 | 0.83 |
| Ti3–H7 | 1.969 | 1 | 0.313 | 1.14 | 0.83 |
| Ti3–H13 | 1.973 | 2 | 0.317 | 1.14 | 0.83 |
| Ti2–H8 | 1.987 | 2 | 0.306 | 1.15 | 0.83 |
| Ti3–H7 | 1.992 | 1 | 0.303 | 1.16 | 0.84 |
| Ti2–H9 | 2.049 | 1 | 0.272 | 1.17 | 0.88 |
| H26–Pb1 | 2.250 | 1 | 0.286 | 0.85 | 1.40 |
| H26–Pb1 | 2.254 | 1 | 0.284 | 0.86 | 1.40 |
| Y1–H25 | 2.086 | 1 | 0.363 | 1.25 | 0.83 |
| Y1–H25 | 2.087 | 1 | 0.362 | 1.25 | 0.83 |
| Y2–H11 | 2.157 | 1 | 0.291 | 1.29 | 0.86 |
| Y2–H11 | 2.158 | 1 | 0.291 | 1.29 | 0.86 |
| Y2–H10 | 2.161 | 2 | 0.287 | 1.30 | 0.86 |
| Y2–H15 | 2.223 | 2 | 0.248 | 1.31 | 0.91 |
| Y2–H16 | 2.254 | 2 | 0.229 | 1.33 | 0.92 |
| Y1–H11 | 2.301 | 2 | 0.206 | 1.33 | 0.97 |
| Y1–H10 | 2.304 | 2 | 0.211 | 1.36 | 0.94 |
| Y1–H12 | 2.362 | 1 | 0.190 | 1.37 | 0.99 |
| Y1–H12 | 2.363 | 1 | 0.190 | 1.37 | 0.99 |
| Y1–H12 | 2.367 | 2 | 0.188 | 1.37 | 0.99 |
| Y2–H9 | 2.387 | 1 | 0.179 | 1.38 | 1.00 |
| Y2–H9 | 2.388 | 1 | 0.179 | 1.39 | 1.00 |
| Y2–H9 | 2.391 | 2 | 0.178 | 1.39 | 1.00 |
| Pb1–Pb1 | 3.281 | 1 | 0.174 | 1.64 | 1.64 |
| Pb2–Pb2 | 3.281 | 1 | 0.162 | 1.64 | 1.64 |
| Pb3–Pb3 | 3.281 | 1 | 0.168 | 1.64 | 1.64 |
| Pb2–Pb3 | 3.325 | 1 | 0.164 | 1.66 | 1.66 |
| Pb2–Pb3 | 3.326 | 1 | 0.163 | 1.66 | 1.66 |
| Pb2–Pb3 | 3.328 | 1 | 0.163 | 1.66 | 1.66 |
| Pb2–Pb3 | 3.329 | 1 | 0.163 | 1.66 | 1.66 |
| Pb2–Pb2 | 3.407 | 1 | 0.140 | 1.70 | 1.70 |
| Pb3–Pb3 | 3.407 | 1 | 0.135 | 1.70 | 1.70 |
| Y1–Pb2 | 3.512 | 1 | 0.089 | 1.55 | 1.97 |
| Y1–Pb2 | 3.513 | 1 | 0.089 | 1.55 | 1.97 |

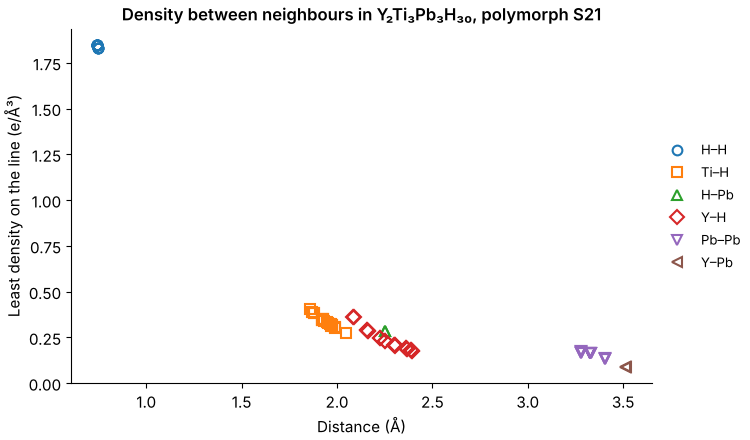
The least electron density on the straight line between each pair of neighbours, against their distance.

This is the density in e/Å³ along the densest contact of each pair of elements, against the share of the way from the first atom to the second.

| Share | H–H, 0.74 Å | Ti–H, 1.86 Å | H–Pb, 2.25 Å | Y–H, 2.09 Å | Pb–Pb, 3.28 Å | Y–Pb, 3.51 Å |
| --- | --- | --- | --- | --- | --- | --- |
| 0.15 | 2.39 | 15.7 | 0.843 | 37.5 | 14.6 | 4.7 |
| 0.20 | 2.22 | 9.85 | 0.587 | 9.6 | 5.12 | 2.33 |
| 0.25 | 2.09 | 7.11 | 0.428 | 4.74 | 1.86 | 0.99 |
| 0.30 | 2 | 4.45 | 0.338 | 3.15 | 0.798 | 0.39 |
| 0.35 | 1.93 | 2.57 | 0.294 | 2.05 | 0.417 | 0.17 |
| 0.40 | 1.88 | 1.46 | 0.288 | 1.27 | 0.259 | 0.101 |
| 0.45 | 1.86 | 0.853 | 0.331 | 0.787 | 0.193 | 0.0888 |
| 0.50 | 1.85 | 0.556 | 0.443 | 0.522 | 0.174 | 0.102 |
| 0.55 | 1.86 | 0.432 | 0.679 | 0.399 | 0.193 | 0.136 |
| 0.60 | 1.88 | 0.403 | 1.17 | 0.363 | 0.26 | 0.201 |
| 0.65 | 1.93 | 0.43 | 2.23 | 0.383 | 0.419 | 0.329 |
| 0.70 | 2 | 0.504 | 4.54 | 0.446 | 0.8 | 0.611 |
| 0.75 | 2.09 | 0.628 | 9.44 | 0.56 | 1.86 | 1.36 |
| 0.80 | 2.22 | 0.815 | 18.8 | 0.74 | 5.12 | 3.79 |
| 0.85 | 2.39 | 1.08 | 45.8 | 1 | 14.6 | 11.8 |

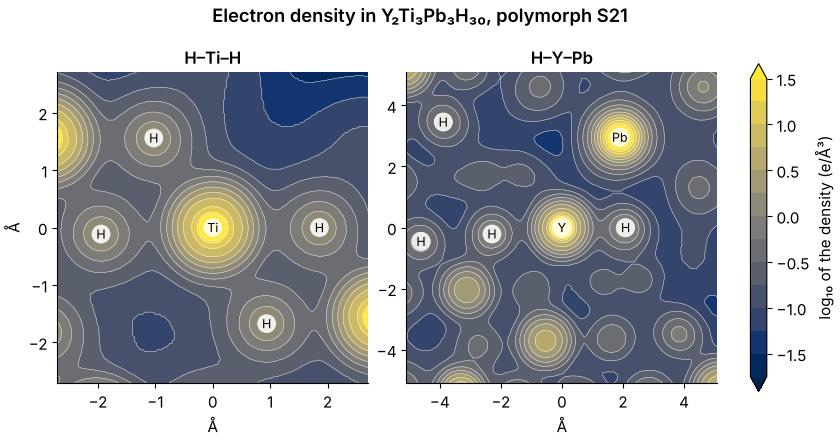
The density of all electrons in planes through H–Ti–H and H–Y–Pb, with contours a quarter of a decade apart. Atoms within 0.35 Å of a plane are labelled.

The electron localisation function, ELF, is near 1 where electrons pair, 0.5 in a uniform gas, and near 0 between closed shells. It was found from the smooth valence orbitals on a grid of 20×20×250 points, so it is only qualitative near a nucleus, and means nothing inside the cores. These are its values along the same lines.

| Share | H–H | Ti–H | H–Pb | Y–H | Pb–Pb | Y–Pb |
| --- | --- | --- | --- | --- | --- | --- |
| 0.25 | 1.00 | 0.82 | 0.81 | 0.68 | 0.34 | 0.63 |
| 0.30 | 1.00 | 0.80 | 0.59 | 0.67 | 0.44 | 0.37 |
| 0.35 | 1.00 | 0.71 | 0.37 | 0.63 | 0.39 | 0.11 |
| 0.40 | 1.00 | 0.53 | 0.24 | 0.55 | 0.32 | 0.05 |
| 0.45 | 1.00 | 0.32 | 0.22 | 0.43 | 0.30 | 0.09 |
| 0.50 | 1.00 | 0.18 | 0.29 | 0.31 | 0.28 | 0.24 |
| 0.55 | 1.00 | 0.16 | 0.36 | 0.24 | 0.30 | 0.42 |
| 0.60 | 1.00 | 0.25 | 0.36 | 0.30 | 0.33 | 0.48 |
| 0.65 | 1.00 | 0.48 | 0.27 | 0.55 | 0.39 | 0.46 |
| 0.70 | 1.00 | 0.76 | 0.17 | 0.82 | 0.44 | 0.49 |
| 0.75 | 1.00 | 0.93 | 0.16 | 0.96 | 0.34 | 0.42 |

| Pair | Mean ELF where the density is least |
| --- | --- |
| H–H | 1.00 |
| Ti–H | 0.18 |
| H–Pb | 0.28 |
| Y–H | 0.16 |
| Pb–Pb | 0.26 |
| Y–Pb | 0.07 |

Its maxima above 0.6 that lie over 0.45 Å from every nucleus mark bonding pairs, lone pairs, or the closed outer shell of an anion or a cation. One this close to a heavy atom can lie inside its core. In a void with almost no density the function is unreliable. Those over 0.5 Å beyond the nearest atom's covalent radius aren't listed. This is the highest beside each site.

| Nearest site | ELF | Fractional position | Distance (Å) | Next nearest | Its distance (Å) |
| --- | --- | --- | --- | --- | --- |
| H2 | 1.00 | 0.600 0.450 0.480 | 0.62 | H23 | 0.88 |
| H20 | 1.00 | 0.600 0.400 0.592 | 0.49 | H19 | 0.91 |
| H4 | 1.00 | 0.550 0.850 0.376 | 0.52 | H1 | 0.87 |
| H23 | 1.00 | 0.550 0.800 0.484 | 0.47 | H2 | 0.86 |
| H19 | 1.00 | 0.550 0.750 0.596 | 0.54 | H20 | 0.84 |
| H1 | 1.00 | 0.550 0.750 0.380 | 0.54 | H4 | 0.56 |
| H21 | 1.00 | 0.600 0.450 0.696 | 0.51 | H27 | 0.51 |
| H29 | 1.00 | 0.700 0.750 0.272 | 0.46 | H24 | 0.49 |

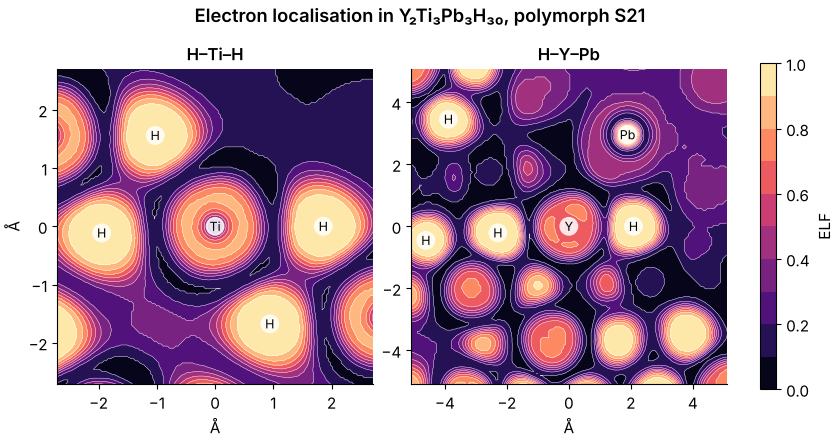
The electron localisation function of the valence electrons in planes through H–Ti–H and H–Y–Pb. Atoms within 0.35 Å of a plane are labelled, and values inside their cores mean nothing. Any specks or ragged edges where the density is low are numerical noise.

VASP averages an electron's electrostatic energy in the smooth density over a small sphere round each nucleus. Between atoms of one element, a lower energy tends to bind the core electrons more tightly. It isn't a core level, which also feels exchange and correlation, and the true shape of the atom's own shells inside its sphere. So calculated core levels can split by more or less. These are VASP's values in eV, with the atoms in order of atomic number.

```
 average (electrostatic) potential at core
       1 -36.2381       2 -36.3733       3 -36.3035       4 -36.2359       5 -36.4611
       6 -36.4597       7 -36.0220       8 -35.9455       9 -35.7502      10 -35.3197
      11 -35.4346      12 -34.7323      13 -35.9276      14 -35.9837      15 -35.9989
      16 -36.0911      17 -36.1700      18 -36.3052      19 -36.5015      20 -36.5014
      21 -36.2579      22 -36.4190      23 -36.3714      24 -36.1209      25 -34.1215
      26 -36.0620      27 -36.2711      28 -36.4145      29 -36.1048      30 -36.1663
      31-108.3724      32-108.4546      33-108.2016      34 -43.7849      35 -43.8902
      36 -60.2835      37 -60.4250      38 -60.4754
```

| Site | Energy at the core (eV) | Below the element's mean (eV) | Madelung potential of the Bader charges (V) | Of the nominal charges (V) |
| --- | --- | --- | --- | --- |
| Y1 | -43.785 | -0.05 | -15.81 | +524.40 |
| Y2 | -43.890 | +0.05 | -15.78 | +565.80 |
| Ti1 | -108.372 | +0.03 | -13.67 | +436.10 |
| Ti2 | -108.455 | +0.11 | -15.88 | +568.74 |
| Ti3 | -108.202 | -0.14 | -15.00 | +534.72 |
| H1 | -36.238 | +0.20 | -0.53 | -586.25 |
| H2 | -36.373 | +0.34 | -0.79 | -712.84 |
| H3 | -36.303 | +0.27 | -0.84 | -667.75 |
| H4 | -36.236 | +0.20 | -0.69 | -549.95 |
| H5 | -36.461 | +0.43 | -0.82 | -667.68 |
| H6 | -36.460 | +0.42 | -1.41 | -685.02 |
| H7 | -36.022 | -0.01 | +12.62 | +550.00 |
| H8 | -35.946 | -0.09 | +11.65 | +620.60 |
| H9 | -35.750 | -0.29 | +8.89 | +612.13 |
| H10 | -35.320 | -0.72 | +10.24 | +590.49 |
| H11 | -35.435 | -0.60 | +10.30 | +589.68 |
| H12 | -34.732 | -1.30 | +8.13 | +564.80 |
| H13 | -35.928 | -0.11 | +11.49 | +620.26 |
| H14 | -35.984 | -0.05 | +11.24 | +555.35 |
| H15 | -35.999 | -0.04 | +10.76 | +626.14 |
| H16 | -36.091 | +0.06 | +10.81 | +626.37 |
| H17 | -36.170 | +0.13 | -0.27 | -415.76 |
| H18 | -36.305 | +0.27 | -0.69 | -685.35 |
| H19 | -36.502 | +0.47 | -1.39 | -584.08 |
| H20 | -36.501 | +0.47 | -1.29 | -548.95 |
| H21 | -36.258 | +0.22 | – | -184.76 |
| H22 | -36.419 | +0.38 | -1.38 | -414.05 |
| H23 | -36.371 | +0.34 | -1.05 | -712.84 |
| H24 | -36.121 | +0.09 | +0.12 | -103.59 |
| H25 | -34.121 | -1.91 | +7.24 | +540.49 |
| H26 | -36.062 | +0.03 | +9.13 | +430.05 |
| H27 | -36.271 | +0.24 | -1.69 | -100.90 |
| H28 | -36.414 | +0.38 | -1.82 | -359.03 |
| H29 | -36.105 | +0.07 | -0.64 | -182.05 |
| H30 | -36.166 | +0.13 | -0.61 | -360.71 |
| Pb1 | -60.283 | -0.11 | -0.33 | +230.89 |
| Pb2 | -60.425 | +0.03 | -2.19 | +429.61 |
| Pb3 | -60.475 | +0.08 | -2.27 | +239.78 |

The Madelung potentials are Ewald sums over point charges at the other nuclei. A higher one binds electrons more tightly, but it leaves out the atom's own charge and the shapes of its neighbours, so it need not follow small shifts. Their energy, E = ½ Σ qV, is -2.67 eV per atom with the Bader charges and 192.44 with the nominal ones.

## Elastic constants of Y2Ti3Pb3H30, polymorph S21

The elastic tensor says how hard the crystal is to deform in each way, and so whether it is mechanically stable, how stiff a polycrystal or a film of it would be, and how fast sound travels in it. It is found here by straining the cell a little, relaxing the atoms and reading the stress.

### The set-up

The calculations are in VASP, with the projector augmented-wave method, plane waves up to 600 eV and r²SCAN+rVV10. The cell has 38 atoms, and its k-mesh is 13×12×1, centred on Γ. Since it is treated as a metal, as this cell has no gap at rest in this functional without spin polarisation, the levels are filled by linear tetrahedra, without Blöchl's correction and ignoring SIGMA, and the strains are twice the usual ones. Both lessen the swing of the shear constants with the mesh. There is no spin polarisation or spin–orbit coupling. Every distorted cell keeps that mesh and the same Fourier grids, of which the finer is 72×72×864, so that the errors of the grids cancel between cells. VASP calculates one fixed geometry at a time, which is called a point, and a quasi-Newton optimiser outside it moves the atoms between points, with a first guess at the curvatures that it corrects as it goes. The first point of a run starts from rough orbitals in PBE.

These settings move the minimum a little, so the cell was relaxed again, from where an earlier relaxation had ended, and then the atoms alone. The points' volumes were 460.72, 451.56, 462.30, 461.85, 461.21, 459.78, 459.78, 450.64, 460.93, 460.93, 460.93, 460.93, 460.93, 460.93, 460.93, 460.93, 460.93, 460.93, 460.93, 460.93, 460.93, 460.93, 460.93, 460.93 and 460.93 Å³. The second is a deliberate change, which tests the stress against the energy. A soft crystal's stress depends strongly on where its atoms sit, so the limit on forces is 3 meV/Å, or 6 after eight points. A relaxation that never meets its limits ends by calculating its best geometry again. VASP's input for the last of these points was:

```
ENCUT = 600
PREC = Normal
LASPH = True
GGA_COMPAT = False
LMAXMIX = 6
LREAL = False
ISIF = 2
ALGO = Normal
EDIFF = 1.9e-06
NELM = 100
NELMIN = 14
NBANDS = 103
ISMEAR = -4
SIGMA = 0.03
NGXF = 72
NGYF = 72
NGZF = 864
NGX = 24
NGY = 24
NGZ = 256
AMIX = 0.4
AMIX_MAG = 0.6
BMIX_MAG = 0.3
AMIN = 0.002
METAGGA = R2SCAN
LUSE_VDW = True
IVDW_NL = 2
BPARAM = 11.95
CPARAM = 0.0093
```

The run was last resumed at point 23, which starts the electrons afresh. There they settled in these cycles, whose columns are the step, the energy in eV, its change, the change of the band energy, the number of evaluations, and the residuals of the orbitals and of the density:

```
DAV:   1    -0.372437513232E+03   -0.37244E+03   -0.68358E+01 29235   0.282E+01    0.129E+01
DAV:   2    -0.378382117670E+03   -0.59446E+01   -0.24351E+02 26760   0.311E+01    0.320E+01
DAV:   3    -0.364314882190E+03    0.14067E+02   -0.25018E+02 28710   0.518E+01    0.144E+01
DAV:   4    -0.362258014735E+03    0.20569E+01   -0.37440E+01 27720   0.171E+01    0.654E+00
DAV:   5    -0.361781297779E+03    0.47672E+00   -0.28854E+00 29400   0.768E+00    0.359E+00
DAV:   6    -0.361677785832E+03    0.10351E+00   -0.12096E+00 28245   0.394E+00    0.266E+00
DAV:   7    -0.361563142506E+03    0.11464E+00   -0.38354E-01 28740   0.284E+00    0.106E+00
DAV:   8    -0.361549245482E+03    0.13897E-01   -0.10279E-01 28830   0.160E+00    0.545E-01
DAV:   9    -0.361540277053E+03    0.89684E-02   -0.17373E-02 28155   0.820E-01    0.397E-01
DAV:  10    -0.361524690375E+03    0.15587E-01   -0.10316E-02 27720   0.562E-01    0.251E-01
DAV:  11    -0.361521656342E+03    0.30340E-02   -0.95148E-03 27285   0.536E-01    0.295E-01
DAV:  12    -0.361504366983E+03    0.17289E-01   -0.62380E-03 26175   0.391E-01    0.214E-01
DAV:  13    -0.361496966099E+03    0.74009E-02   -0.25234E-03 26790   0.234E-01    0.185E-01
DAV:  14    -0.361481673549E+03    0.15293E-01   -0.57033E-03 25350   0.360E-01    0.135E-01
DAV:  15    -0.361474543595E+03    0.71300E-02   -0.44897E-03 26595   0.369E-01    0.801E-02
DAV:  16    -0.361467779590E+03    0.67640E-02   -0.31558E-03 26700   0.369E-01    0.123E-01
DAV:  17    -0.361463734662E+03    0.40449E-02   -0.22846E-03 26175   0.236E-01    0.727E-02
DAV:  18    -0.361460056226E+03    0.36784E-02   -0.17094E-03 28080   0.254E-01    0.595E-02
DAV:  19    -0.361458621957E+03    0.14343E-02   -0.18881E-03 25875   0.185E-01    0.299E-02
DAV:  20    -0.361458051297E+03    0.57066E-03   -0.16706E-03 24780   0.135E-01    0.335E-02
DAV:  21    -0.361457899062E+03    0.15223E-03   -0.11925E-03 22230   0.888E-02    0.236E-02
DAV:  22    -0.361457847544E+03    0.51519E-04   -0.44972E-04 21210   0.507E-02    0.302E-02
DAV:  23    -0.361457797088E+03    0.50455E-04   -0.43678E-05 20445   0.237E-02    0.254E-02
DAV:  24    -0.361457493382E+03    0.30371E-03   -0.63416E-05 21120   0.554E-02    0.217E-02
DAV:  25    -0.361457416995E+03    0.76387E-04   -0.74104E-05 20685   0.351E-02    0.217E-02
DAV:  26    -0.361457308700E+03    0.10829E-03   -0.43696E-05 21540   0.395E-02    0.225E-02
DAV:  27    -0.361457241588E+03    0.67112E-04   -0.88440E-05 25275   0.737E-02    0.552E-02
DAV:  28    -0.361457197205E+03    0.44383E-04   -0.17334E-04 19245   0.311E-02    0.246E-02
DAV:  29    -0.361457187922E+03    0.92826E-05   -0.44030E-05 20670   0.200E-02    0.145E-02
DAV:  30    -0.361457220024E+03   -0.32102E-04   -0.37757E-05 18240   0.229E-02    0.467E-02
DAV:  31    -0.361457209196E+03    0.10829E-04   -0.45380E-05 18735   0.171E-02    0.441E-02
DAV:  32    -0.361457181299E+03    0.27897E-04   -0.13631E-05 18630   0.136E-02    0.183E-02
DAV:  33    -0.361457177370E+03    0.39287E-05   -0.17457E-05 17055   0.108E-02    0.585E-03
DAV:  34    -0.361457177885E+03   -0.51466E-06   -0.45366E-06 18390   0.704E-03
```

For each point the next listing has VASP's last cycle, its energy in eV and its stress, and then the largest force. The stress is in kbar, in the order xx, yy, zz, xy, yz, zx, and is positive in compression. Below, stresses are multiplied by −0.1, to be in GPa and positive in tension, and are put in the order xx, yy, zz, yz, xz, xy.

```
point 1
DAV:  27    -0.361452887655E+03   -0.62989E-06   -0.74664E-06 16752   0.155E-02
   1 F= -.36145289E+03 E0= -.36145289E+03  d E =0.000000E+00
  in kB      -1.79870    -5.63237    -4.93736    -0.08092     0.01690    -0.32771
  largest force 35.3 meV/Å
point 2
DAV:  24    -0.361441488053E+03   -0.41930E-06   -0.27437E-06 15056   0.718E-03
   1 F= -.36144149E+03 E0= -.36144149E+03  d E =0.000000E+00
  in kB       2.37530    -1.16541    -1.64614    -0.08166     0.03672    -0.43751
  largest force 47.0 meV/Å
point 3
DAV:  23    -0.361455192710E+03    0.16293E-06   -0.28656E-06 14976   0.862E-03
   1 F= -.36145519E+03 E0= -.36145519E+03  d E =0.000000E+00
  in kB      -4.78098    -4.87071    -5.00913     0.17015    -0.05033     0.00835
  largest force 25.5 meV/Å
point 4
DAV:  10    -0.361455452653E+03    0.17572E-05   -0.65987E-06 16120   0.242E-02
   1 F= -.36145545E+03 E0= -.36145545E+03  d E =0.000000E+00
  in kB      -5.15070    -4.61893    -4.89381    -0.13407     0.08984    -0.02349
  largest force 24.3 meV/Å
point 5
DAV:  10    -0.361455748500E+03    0.13306E-05   -0.41548E-06 15592   0.206E-02
   1 F= -.36145575E+03 E0= -.36145575E+03  d E =0.000000E+00
  in kB      -4.74165    -4.59881    -4.80584     0.08872    -0.03541    -0.03359
  largest force 14.6 meV/Å
point 6
DAV:  20    -0.361455592092E+03   -0.51228E-06   -0.76464E-06 14088   0.850E-03
   1 F= -.36145559E+03 E0= -.36145559E+03  d E =0.000000E+00
  in kB      -4.12262    -4.50018    -4.41589    -0.09805    -0.01351    -0.04238
  largest force 30.2 meV/Å
point 7
DAV:  30    -0.361455592214E+03    0.16791E-05   -0.67883E-06 20340   0.149E-02
   1 F= -.36145559E+03 E0= -.36145559E+03  d E =0.000000E+00
  in kB      -4.06418    -4.45720    -4.37108    -0.09097    -0.01252    -0.04210
  largest force 31.2 meV/Å
point 8
DAV:  24    -0.361444560963E+03   -0.35648E-06   -0.25212E-06 18165   0.514E-03
   1 F= -.36144456E+03 E0= -.36144456E+03  d E =0.000000E+00
  in kB       0.49464    -0.19839    -0.89256    -0.11581     0.01423    -0.24167
  largest force 50.0 meV/Å
point 9
DAV:  23    -0.361456060815E+03   -0.48586E-06   -0.23469E-06 19020   0.641E-03
   1 F= -.36145606E+03 E0= -.36145606E+03  d E =0.000000E+00
  in kB      -4.84848    -4.78500    -4.84287     0.18151    -0.13510    -0.01823
  largest force 10.4 meV/Å
point 10
DAV:   6    -0.361456060938E+03   -0.20628E-06   -0.15793E-06 12540   0.965E-03
   1 F= -.36145606E+03 E0= -.36145606E+03  d E =0.000000E+00
  in kB      -4.84361    -4.78020    -4.86418     0.18251    -0.13505    -0.01902
  largest force 9.4 meV/Å
point 11
DAV:  10    -0.361456152948E+03    0.21719E-07   -0.14311E-06 12510   0.926E-03
   1 F= -.36145615E+03 E0= -.36145615E+03  d E =0.000000E+00
  in kB      -4.83562    -4.72574    -4.81789     0.18200    -0.04903    -0.03852
  largest force 17.2 meV/Å
point 12
DAV:   9    -0.361456340717E+03    0.13668E-05   -0.40309E-06 13155   0.190E-02
   1 F= -.36145634E+03 E0= -.36145634E+03  d E =0.000000E+00
  in kB      -4.86148    -4.75308    -4.89327     0.18263    -0.08789    -0.05865
  largest force 7.8 meV/Å
point 13
DAV:  10    -0.361456573294E+03    0.50675E-07   -0.21996E-06 12225   0.124E-02
   1 F= -.36145657E+03 E0= -.36145657E+03  d E =0.000000E+00
  in kB      -4.87255    -4.81640    -4.96789     0.18215    -0.16335    -0.01776
  largest force 13.8 meV/Å
point 14
DAV:  14    -0.361456715574E+03    0.22178E-06   -0.24255E-07 12015   0.538E-03
   1 F= -.36145672E+03 E0= -.36145672E+03  d E =0.000000E+00
  in kB      -4.75343    -4.84751    -5.04748     0.18563    -0.26231    -0.10042
  largest force 37.5 meV/Å
point 15
DAV:  14    -0.361456821204E+03    0.75632E-07   -0.17537E-07 11850   0.561E-03
   1 F= -.36145682E+03 E0= -.36145682E+03  d E =0.000000E+00
  in kB      -4.76301    -4.86360    -5.03016     0.16598    -0.18076    -0.12978
  largest force 21.0 meV/Å
point 16
DAV:  14    -0.361456874990E+03    0.51530E-07   -0.13818E-07 11760   0.442E-03
   1 F= -.36145687E+03 E0= -.36145687E+03  d E =0.000000E+00
  in kB      -4.79428    -4.70861    -4.71164     0.15205    -0.06541    -0.09386
  largest force 32.4 meV/Å
point 17
DAV:  14    -0.361456982288E+03   -0.26217E-07   -0.16288E-07 11700   0.533E-03
   1 F= -.36145698E+03 E0= -.36145698E+03  d E =0.000000E+00
  in kB      -4.83905    -4.83363    -4.97866     0.16518    -0.03513    -0.10317
  largest force 13.4 meV/Å
point 18
DAV:  14    -0.361457022105E+03   -0.32287E-08   -0.16942E-07 11535   0.590E-03
   1 F= -.36145702E+03 E0= -.36145702E+03  d E =0.000000E+00
  in kB      -4.83234    -4.86529    -5.05431     0.16221    -0.13824    -0.07625
  largest force 21.3 meV/Å
point 19
DAV:  14    -0.361457083351E+03   -0.10332E-08   -0.15361E-07 11640   0.534E-03
   1 F= -.36145708E+03 E0= -.36145708E+03  d E =0.000000E+00
  in kB      -4.82470    -4.87724    -5.06936     0.15043    -0.10835    -0.07851
  largest force 19.3 meV/Å
point 20
DAV:  14    -0.361457176858E+03    0.80436E-08   -0.99525E-08 11850   0.373E-03
   1 F= -.36145718E+03 E0= -.36145718E+03  d E =0.000000E+00
  in kB      -4.85135    -4.87375    -5.06029     0.14646    -0.07053    -0.07158
  largest force 22.1 meV/Å
point 21
DAV:  14    -0.361457239482E+03    0.66739E-08   -0.18023E-07 11850   0.560E-03
   1 F= -.36145724E+03 E0= -.36145724E+03  d E =0.000000E+00
  in kB      -4.84406    -4.86682    -5.08420     0.14412    -0.07181    -0.06702
  largest force 28.9 meV/Å
point 22
DAV:  14    -0.361457241669E+03   -0.49004E-08   -0.15692E-07 11115   0.469E-03
   1 F= -.36145724E+03 E0= -.36145724E+03  d E =0.000000E+00
  in kB      -4.78917    -4.69797    -4.77457     0.15319    -0.03281    -0.09593
  largest force 36.4 meV/Å
point 23
DAV:  34    -0.361457177885E+03   -0.51466E-06   -0.45366E-06 18390   0.704E-03
   1 F= -.36145718E+03 E0= -.36145718E+03  d E =0.000000E+00
  in kB      -4.83597    -4.86747    -5.05841     0.14486    -0.07083    -0.07235
  largest force 22.4 meV/Å
point 24
DAV:  14    -0.361457207138E+03    0.75888E-08   -0.15213E-07 11850   0.471E-03
   1 F= -.36145721E+03 E0= -.36145721E+03  d E =0.000000E+00
  in kB      -4.80519    -4.77702    -4.89923     0.15191    -0.05826    -0.06799
  largest force 2.9 meV/Å
point 25
DAV:  14    -0.361457207168E+03    0.93478E-08   -0.48942E-08 11625   0.203E-03
   1 F= -.36145721E+03 E0= -.36145721E+03  d E =0.000000E+00
  in kB      -4.80240    -4.77297    -4.88649     0.15177    -0.05777    -0.06789
  largest force 2.5 meV/Å
```

The last point's cell, and its atoms' positions in Å and forces in eV/Å, follow. The atoms are in the order 30 H, 3 Ti, 2 Y and 3 Pb.

```
  volume of cell :      460.93
      direct lattice vectors                 reciprocal lattice vectors
     3.295348200 -0.001898700 -0.003712000     0.303457863  0.000167903 -0.000267992
     0.001881500 -3.401809300 -0.000814600    -0.000155946 -0.293964158  0.011922094
    -0.035389600 -1.667567600-41.117827700    -0.000027392  0.000005809 -0.024320563

 POSITION                                       TOTAL-FORCE (eV/Angst)
 -----------------------------------------------------------------------------------
      2.02530     -2.73197    -15.66284        -0.000075     -0.000280      0.000162
      2.10195     -2.74592    -20.14667        -0.000466     -0.000088      0.000253
      0.43984     -1.02894    -17.34767        -0.000499     -0.000263     -0.000224
      1.99404     -3.21738    -15.10030        -0.000332      0.000214     -0.000145
      0.19425     -1.49721    -22.39156         0.000229     -0.000772     -0.000067
      0.42672     -1.04603    -21.84806        -0.000312      0.000423      0.000714
      1.90174     -1.27046     -4.66358         0.000464      0.000023      0.000603
      1.88425     -1.27105     -2.55602         0.000053     -0.000033     -0.000233
      1.81281     -4.64047    -40.60392        -0.000031      0.000104     -0.000072
      0.16307     -4.63994    -38.93167         0.000090      0.000026     -0.000172
      1.80971     -2.93938    -38.86792         0.000093      0.000048     -0.000380
      0.16649     -2.94191    -37.34378        -0.000008      0.000089     -0.000175
      0.21003     -2.97126     -2.56208        -0.000008      0.000031     -0.000397
      0.28083     -2.97065     -4.53838         0.000143      0.000159     -0.000200
      1.84231     -1.27148     -0.64466         0.000092      0.000018      0.000031
      0.20154     -2.97132     -0.62189        -0.000013      0.000024     -0.000034
      0.40982     -1.50805    -13.45929        -0.000581     -0.000146     -0.000422
      0.24983     -1.49670    -17.89367         0.000066      0.000216      0.000198
      1.86131     -3.20945    -24.06030         0.000026     -0.000296      0.000259
      1.99183     -2.73991    -24.62203        -0.000063     -0.000063      0.000158
      1.92734     -3.18984    -28.34164        -0.000908      0.000120     -0.000070
      0.24299     -4.45912    -26.22873         0.001005     -0.000485     -0.000265
      1.86002     -3.19722    -19.60741         0.000278     -0.000151      0.000168
      2.08257     -3.16501    -10.72857        -0.000211     -0.000487      0.000677
      0.16516     -4.64351    -36.03207         0.000070     -0.000015     -0.000189
      0.29268     -2.97259     -6.44036         0.000255      0.000340      0.000016
      1.84034     -2.86470    -29.00700         0.000738      0.000102     -0.000124
      0.28418     -1.50308    -26.82184        -0.001005      0.000196      0.000324
      1.91385     -2.77689    -11.34271         0.000205      0.000536     -0.000494
      0.28751     -1.05790    -12.87985         0.000390      0.000377      0.000158
      1.94790     -2.97093     -5.55610        -0.000964      0.000921      0.001062
      1.84749     -2.97196     -1.53594         0.000249      0.000219      0.000254
      0.23781     -1.27025     -3.55621         0.000151      0.000092      0.000514
      1.81104     -4.64014    -37.32378         0.000354     -0.000182      0.000621
      0.15975     -2.93802    -40.26628         0.000164     -0.000022      0.000068
      0.37686     -1.26960     -7.90368         0.000265     -0.001109     -0.002271
      1.81365     -2.95299    -34.25231         0.000330      0.000331     -0.001032
      0.17482     -1.32199    -31.92200        -0.000234     -0.000216      0.000726
 -----------------------------------------------------------------------------------
    total drift:                               -0.000587     -0.000276     -0.003102
```

This is the unstrained structure of polymorph S21. Reduced by its symmetry, with the conventional cell in Å and degrees and one atom of each site, it is:

```
P1; a 3.295, b 3.402, c 41.152, α 87.7, β 90.0, γ 89.9
Y 0.559 0.919 0.908
Y 0.059 0.384 0.979
Ti 0.592 0.807 0.135
Ti 0.561 0.855 0.037
Ti 0.073 0.331 0.086
H 0.618 0.616 0.381
H 0.643 0.567 0.490
H 0.138 0.096 0.422
H 0.609 0.765 0.367
H 0.065 0.173 0.545
H 0.135 0.047 0.531
H 0.578 0.318 0.113
H 0.572 0.343 0.062
H 0.560 0.880 0.987
H 0.059 0.900 0.947
H 0.559 0.400 0.945
H 0.060 0.420 0.908
H 0.064 0.843 0.062
H 0.086 0.819 0.110
H 0.559 0.366 0.016
H 0.061 0.866 0.015
H 0.128 0.283 0.327
H 0.080 0.227 0.435
H 0.571 0.656 0.585
H 0.611 0.512 0.599
H 0.592 0.600 0.689
H 0.080 0.998 0.638
H 0.569 0.706 0.477
H 0.634 0.802 0.261
H 0.059 0.935 0.876
H 0.090 0.797 0.157
H 0.566 0.496 0.705
H 0.093 0.122 0.652
H 0.583 0.681 0.276
H 0.091 0.157 0.313
Pb 0.116 0.279 0.192
Pb 0.559 0.459 0.833
Pb 0.061 0.008 0.776
Y has 10 or 12 H at 2.09–2.40 Å; Ti has 6 to 9 H at 1.87–2.05 Å; Pb has 0 or 2 H at 2.24–2.25 Å; H–H contacts of 0.74–0.75 Å.
```

Tensors and directions refer to the frame that has x along a and y along b. In it the conventional cell's vectors, in Å, are:

```
a = 3.2953 -0.0019 -0.0037
b = 0.0019 -3.4018 -0.0008
c = -0.0354 -1.6676 -41.1178
```

### The strained cells

Hooke's law in Voigt's notation is σ = C ε, where the indices 1 to 6 stand for xx, yy, zz, yz, xz and xy, and a shear is the engineering strain, twice the tensor's entry. The symmetry of this cell leaves 21 independent constants. Each strain gives six stresses, and 6 strains fix them all. Each is taken with both signs, and half the difference of the two stresses is used, which cancels the stress at rest and the term of second order. In each run the first point has the atoms carried along by the strain, and the later ones relax them at a fixed cell. The last geometry is calculated again, from its own orbitals, since the stress settles later than the energy. The forces' change between such repeats is their noise, and can take them a little over the limit.

Strain 1 is ε₄ = 3%.

```
point 1
DAV:  35    -0.361411163024E+03    0.64469E-06   -0.13601E-05 20475   0.148E-02
   1 F= -.36141116E+03 E0= -.36141116E+03  d E =0.000000E+00
  in kB      -4.69747    -4.23823    -3.74337     0.20928   -10.53519    -0.32932
  largest force 406.2 meV/Å
point 2
DAV:  13    -0.361449946815E+03    0.11606E-05   -0.10361E-06 14205   0.117E-02
   1 F= -.36144995E+03 E0= -.36144995E+03  d E =0.000000E+00
  in kB      -4.83679    -4.65635    -4.73390     0.26566    -2.08870    -0.01321
  largest force 38.4 meV/Å
point 3
DAV:  11    -0.361453114179E+03   -0.83696E-06   -0.11759E-05 21510   0.182E-02
   1 F= -.36145311E+03 E0= -.36145311E+03  d E =0.000000E+00
  in kB      -4.75974    -4.80515    -4.84395     0.20347    -1.13154    -0.02196
  largest force 22.1 meV/Å
point 4
DAV:  10    -0.361453950587E+03   -0.74668E-06   -0.88373E-06 25335   0.124E-02
   1 F= -.36145395E+03 E0= -.36145395E+03  d E =0.000000E+00
  in kB      -4.71083    -4.87475    -4.90287     0.15668    -0.80668    -0.08406
  largest force 11.7 meV/Å
point 5
DAV:  14    -0.361454039568E+03    0.13471E-07   -0.17986E-07 11760   0.515E-03
   1 F= -.36145404E+03 E0= -.36145404E+03  d E =0.000000E+00
  in kB      -4.74036    -4.88204    -4.84291     0.16230    -0.95298    -0.08384
  largest force 7.5 meV/Å
point 6
DAV:  14    -0.361454162168E+03    0.10423E-07   -0.95079E-08 11805   0.351E-03
   1 F= -.36145416E+03 E0= -.36145416E+03  d E =0.000000E+00
  in kB      -4.75912    -4.86608    -4.80168     0.15382    -0.92965    -0.08629
  largest force 8.1 meV/Å
point 7
DAV:  14    -0.361454270391E+03    0.32796E-08   -0.16736E-07 11850   0.528E-03
   1 F= -.36145427E+03 E0= -.36145427E+03  d E =0.000000E+00
  in kB      -4.80561    -4.89183    -4.89048     0.14124    -0.82969    -0.09960
  largest force 6.6 meV/Å
point 8
DAV:  14    -0.361454326122E+03    0.22372E-07   -0.10464E-07 11670   0.371E-03
   1 F= -.36145433E+03 E0= -.36145433E+03  d E =0.000000E+00
  in kB      -4.76441    -4.85658    -4.87335     0.13830    -0.71432    -0.10259
  largest force 2.9 meV/Å
point 9
DAV:  14    -0.361454370651E+03    0.68008E-07   -0.10982E-07 11625   0.389E-03
   1 F= -.36145437E+03 E0= -.36145437E+03  d E =0.000000E+00
  in kB      -4.76786    -4.86492    -4.93651     0.13695    -0.66460    -0.09909
  largest force 4.3 meV/Å
point 10
DAV:  14    -0.361454370685E+03   -0.15225E-08   -0.35776E-08 10350   0.229E-03
   1 F= -.36145437E+03 E0= -.36145437E+03  d E =0.000000E+00
  in kB      -4.77241    -4.86955    -4.93403     0.13680    -0.66404    -0.09966
  largest force 4.2 meV/Å
```

The last point's cell, positions and forces are:

```
  volume of cell :      460.83
      direct lattice vectors                 reciprocal lattice vectors
     3.295348200 -0.001954400 -0.003740500     0.303457863  0.000171962 -0.000270571
     0.001881500 -3.401821500 -0.051841700    -0.000155947 -0.294209188  0.016335232
    -0.035389600 -2.284335000-41.142841200    -0.000027392  0.000370700 -0.024326123

 POSITION                                       TOTAL-FORCE (eV/Angst)
 -----------------------------------------------------------------------------------
      2.00404     -2.92317    -15.72267         0.000195     -0.002116      0.002553
      2.09047     -3.05015    -20.18046        -0.001506     -0.001694      0.002178
      0.40752     -1.27786    -17.36549        -0.000614     -0.000221     -0.000911
      1.96737     -3.40158    -15.15442        -0.000087      0.003071     -0.002712
      0.20821     -1.85285    -22.39161        -0.000100     -0.000076      0.000040
      0.40622     -1.38980    -21.84442        -0.000122     -0.000028      0.000241
      1.90850     -1.24407     -4.68596         0.000205      0.000537      0.000331
      1.89162     -1.27244     -2.57855         0.000169      0.000319     -0.000455
      1.82152     -5.30269    -40.67747         0.000039      0.000400     -0.000090
      0.17217     -5.32558    -39.00538        -0.000029      0.001025     -0.000659
      1.81875     -3.62673    -38.91627        -0.000008      0.000008     -0.000111
      0.17556     -3.64467    -37.39227         0.000007      0.000142      0.000216
      0.21826     -2.97366     -2.61030         0.000019      0.000779     -0.000277
      0.28675     -2.94403     -4.58637        -0.000009     -0.000072      0.000291
      1.85122     -1.30057     -0.66754        -0.000023      0.000572     -0.000175
      0.21009     -2.99989     -0.67027         0.000013     -0.000007      0.000050
      0.37213     -1.62504    -13.49977        -0.000105      0.001028      0.001542
      0.24726     -1.75343    -17.91434         0.000208      0.001056      0.000752
      1.86047     -3.59508    -24.08078         0.000259      0.001765     -0.001964
      1.99610     -3.12772    -24.64320        -0.000350     -0.002085      0.002466
      1.91319     -3.62871    -28.37113        -0.001341      0.001403     -0.003694
      0.26852     -1.47236    -26.22518         0.000268     -0.002283     -0.002692
      1.85082     -3.50213    -19.64070         0.001166      0.001851     -0.002009
      2.08843     -3.21867    -10.79157        -0.001726      0.001553     -0.002346
      0.17437     -5.36428    -36.10629        -0.000091      0.000590      0.000087
      0.29806     -2.92383     -6.48804        -0.000236      0.000125      0.000150
      1.84438     -3.30736    -29.04054         0.001325     -0.001925      0.003492
      0.25572     -1.91315    -26.82434        -0.000404      0.001756      0.002760
      1.91738     -2.82966    -11.40461         0.000641     -0.001307      0.002991
      0.29110     -1.16387    -12.92165         0.000753     -0.001217     -0.000828
      1.95311     -2.93166     -5.60384        -0.000572     -0.002073      0.001595
      1.85596     -2.98837     -1.58424         0.000336     -0.001831     -0.000499
      0.24511     -1.25779     -3.57868         0.000084     -0.000711      0.000459
      1.82031     -5.35053    -37.39775         0.000151      0.000559      0.000206
      0.16872     -3.60532    -40.31439        -0.000015     -0.000605     -0.000224
      0.37452     -1.20219     -7.92554         0.001534     -0.000210     -0.001907
      1.82449     -3.66760    -34.30056        -0.000562     -0.001585     -0.001224
      0.17335     -1.91915    -31.94348         0.000526      0.001506      0.000378
 -----------------------------------------------------------------------------------
    total drift:                               -0.000221     -0.000269     -0.001636
```

Strain 1 reversed is ε₄ = −3%.

```
point 1
DAV:  31    -0.361410426818E+03    0.12650E-05   -0.11021E-05 18765   0.116E-02
   1 F= -.36141043E+03 E0= -.36141043E+03  d E =0.000000E+00
  in kB      -4.45867    -4.55204    -4.76317     0.11907    10.96137     0.32762
  largest force 393.0 meV/Å
point 2
DAV:  13    -0.361450034026E+03    0.18208E-06   -0.18617E-06 14295   0.101E-02
   1 F= -.36145003E+03 E0= -.36145003E+03  d E =0.000000E+00
  in kB      -4.74062    -4.68443    -4.64555     0.06515     2.38940    -0.00690
  largest force 33.9 meV/Å
point 3
DAV:  11    -0.361452871269E+03   -0.13241E-05   -0.56738E-06 20610   0.169E-02
   1 F= -.36145287E+03 E0= -.36145287E+03  d E =0.000000E+00
  in kB      -4.73825    -4.82119    -4.78791     0.08134     1.38999    -0.06838
  largest force 18.9 meV/Å
point 4
DAV:  10    -0.361453629692E+03    0.22747E-06   -0.12948E-05 26775   0.159E-02
   1 F= -.36145363E+03 E0= -.36145363E+03  d E =0.000000E+00
  in kB      -4.76613    -4.90896    -4.99689     0.10854     0.95456    -0.08418
  largest force 14.9 meV/Å
point 5
DAV:  14    -0.361453720846E+03    0.14468E-07   -0.13250E-07 11805   0.452E-03
   1 F= -.36145372E+03 E0= -.36145372E+03  d E =0.000000E+00
  in kB      -4.71137    -4.80175    -4.77713     0.10847     0.95549    -0.07388
  largest force 8.0 meV/Å
point 6
DAV:  14    -0.361453803366E+03    0.12193E-06   -0.42012E-07 12540   0.768E-03
   1 F= -.36145380E+03 E0= -.36145380E+03  d E =0.000000E+00
  in kB      -4.67331    -4.72296    -4.66838     0.12658     0.79321    -0.07429
  largest force 9.9 meV/Å
point 7
DAV:  14    -0.361453914128E+03    0.20194E-07   -0.10429E-07 11790   0.414E-03
   1 F= -.36145391E+03 E0= -.36145391E+03  d E =0.000000E+00
  in kB      -4.79721    -4.87726    -4.90997     0.12963     0.77777    -0.08450
  largest force 15.3 meV/Å
point 8
DAV:  14    -0.361454030105E+03    0.57480E-09   -0.18170E-07 11745   0.560E-03
   1 F= -.36145403E+03 E0= -.36145403E+03  d E =0.000000E+00
  in kB      -4.87899    -4.97644    -5.00191     0.12745     0.69676    -0.07037
  largest force 10.9 meV/Å
point 9
DAV:  14    -0.361454104310E+03    0.46783E-07   -0.11621E-07 11280   0.388E-03
   1 F= -.36145410E+03 E0= -.36145410E+03  d E =0.000000E+00
  in kB      -4.82759    -4.93252    -5.00688     0.12575     0.71982    -0.09033
  largest force 23.5 meV/Å
point 10
DAV:  14    -0.361454176573E+03    0.55006E-08   -0.10668E-07 11430   0.358E-03
   1 F= -.36145418E+03 E0= -.36145418E+03  d E =0.000000E+00
  in kB      -4.78194    -4.86607    -4.92269     0.12457     0.70515    -0.09234
  largest force 5.8 meV/Å
point 11
DAV:  14    -0.361454176586E+03   -0.21373E-08   -0.21449E-08  9870   0.181E-03
   1 F= -.36145418E+03 E0= -.36145418E+03  d E =0.000000E+00
  in kB      -4.78245    -4.86543    -4.92020     0.12429     0.70523    -0.09238
  largest force 6.0 meV/Å
```

The last point's cell, positions and forces are:

```
  volume of cell :      460.83
      direct lattice vectors                 reciprocal lattice vectors
     3.295348200 -0.001843000 -0.003683500     0.303457863  0.000163920 -0.000265533
     0.001881500 -3.401797100  0.050212500    -0.000155944 -0.293851441  0.007514323
    -0.035389600 -1.050800200-41.092814200    -0.000027392 -0.000359080 -0.024325949

 POSITION                                       TOTAL-FORCE (eV/Angst)
 -----------------------------------------------------------------------------------
      2.01299     -2.55166    -15.63195        -0.000131     -0.001541      0.001473
      2.07446     -2.46093    -20.09448        -0.000665     -0.001181      0.001297
      0.42695     -0.79744    -17.33256        -0.000582     -0.001435     -0.001076
      1.97686     -3.03894    -15.07122        -0.000043      0.000453     -0.000673
      0.18954     -1.17532    -22.35274         0.000752      0.001296      0.001411
      0.41791     -0.72073    -21.81031        -0.000999     -0.000762     -0.000801
      1.90830     -1.30481     -4.64897         0.000127     -0.001968      0.000639
      1.89129     -1.28050     -2.54174         0.000106     -0.000157      0.001499
      1.82137     -3.98963    -40.53914        -0.000159      0.000240     -0.000358
      0.17215     -3.96571    -38.86721        -0.000160     -0.000650     -0.001297
      1.81871     -2.26480    -38.82913        -0.000107      0.000315     -0.001355
      0.17565     -2.24675    -37.30635        -0.000219      0.001168      0.001227
      0.21793     -2.97841     -2.52192        -0.000253     -0.001271     -0.001421
      0.28680     -3.00634     -4.49812         0.000092      0.000245     -0.000012
      1.85105     -1.25389     -0.63033        -0.000208     -0.001674     -0.000429
      0.20984     -2.95488     -0.58191        -0.000281      0.000118     -0.000453
      0.39666     -1.39447    -13.45077        -0.000800      0.000695      0.001285
      0.23425     -1.26213    -17.88022         0.000350      0.000660      0.000816
      1.86783     -2.83732    -23.99273         0.000141      0.001561     -0.001070
      1.97702     -2.36030    -24.55282        -0.000254     -0.000790      0.001133
      1.89823     -2.68189    -28.28110        -0.000254     -0.000759      0.002215
      0.25277     -4.01769    -26.14169         0.001020     -0.002747     -0.003759
      1.86474     -2.92226    -19.55017         0.000385      0.000930     -0.001312
      2.05174     -3.12447    -10.69126        -0.000225      0.001631     -0.002250
      0.17443     -3.92905    -35.96791        -0.000127     -0.001792     -0.001866
      0.29826     -3.02860     -6.40014         0.000141     -0.000610      0.000756
      1.86851     -2.34078    -28.94336         0.000160      0.001038     -0.002249
      0.26457     -1.05773    -26.79023        -0.001086      0.003145      0.003751
      1.92686     -2.72828    -11.31080         0.000215     -0.001586      0.002332
      0.27881     -0.95111    -12.86521         0.000738     -0.001232     -0.001616
      1.95331     -3.01804     -5.51546         0.000144      0.004043     -0.000403
      1.85558     -2.96763     -1.49594         0.001234      0.002873     -0.001180
      0.24469     -1.29211     -3.54173         0.000994      0.001914      0.001912
      1.82033     -3.94356    -37.25993        -0.000133      0.000490      0.005930
      0.16863     -2.28315    -40.22709         0.000183     -0.002223      0.000433
      0.37667     -1.34512     -7.88891        -0.000326     -0.000252     -0.001568
      1.82408     -2.22352    -34.21235         0.000037      0.000368     -0.005615
      0.18572     -3.97292    -31.85553         0.000196     -0.000552      0.002653
 -----------------------------------------------------------------------------------
    total drift:                               -0.000026     -0.000181     -0.001342
```

Strain 2 is ε₅ = 3%.

```
point 1
DAV:  25    -0.361419001443E+03   -0.48022E-06   -0.37149E-06 18570   0.973E-03
   1 F= -.36141900E+03 E0= -.36141900E+03  d E =0.000000E+00
  in kB      -4.04685    -4.75758    -4.96332    -0.24896    -0.39136    -8.57603
  largest force 230.8 meV/Å
point 2
DAV:  12    -0.361452753805E+03   -0.97656E-06   -0.11656E-05 26955   0.149E-02
   1 F= -.36145275E+03 E0= -.36145275E+03  d E =0.000000E+00
  in kB      -4.56198    -4.84489    -4.69929    -0.16791    -0.04767    -0.87561
  largest force 69.7 meV/Å
point 3
DAV:   9    -0.361453959891E+03    0.24251E-06   -0.13642E-05 23235   0.263E-02
   1 F= -.36145396E+03 E0= -.36145396E+03  d E =0.000000E+00
  in kB      -4.71897    -4.56715    -4.70911    -0.10952     0.00378    -0.61546
  largest force 20.6 meV/Å
point 4
DAV:   9    -0.361454199551E+03    0.12816E-05   -0.71537E-06 22080   0.183E-02
   1 F= -.36145420E+03 E0= -.36145420E+03  d E =0.000000E+00
  in kB      -4.89518    -4.83544    -5.00340    -0.08741    -0.02098    -0.70342
  largest force 36.5 meV/Å
point 5
DAV:  14    -0.361454315081E+03   -0.10117E-07   -0.12661E-07 11805   0.492E-03
   1 F= -.36145432E+03 E0= -.36145432E+03  d E =0.000000E+00
  in kB      -4.79785    -4.74269    -4.81442    -0.06709    -0.09271    -0.67289
  largest force 10.1 meV/Å
point 6
DAV:  14    -0.361454435873E+03    0.99046E-07   -0.20334E-07 11805   0.573E-03
   1 F= -.36145444E+03 E0= -.36145444E+03  d E =0.000000E+00
  in kB      -4.79949    -4.76339    -4.90863    -0.01558    -0.02965    -0.66456
  largest force 38.9 meV/Å
point 7
DAV:  14    -0.361454507013E+03   -0.85201E-08   -0.19793E-07 11805   0.502E-03
   1 F= -.36145451E+03 E0= -.36145451E+03  d E =0.000000E+00
  in kB      -4.92578    -4.81467    -4.94095     0.00687    -0.07813    -0.64319
  largest force 16.4 meV/Å
point 8
DAV:  14    -0.361454571256E+03    0.10936E-07   -0.12888E-07 11520   0.455E-03
   1 F= -.36145457E+03 E0= -.36145457E+03  d E =0.000000E+00
  in kB      -4.92370    -4.83265    -4.95889     0.00661    -0.05705    -0.64523
  largest force 15.9 meV/Å
point 9
DAV:  14    -0.361454639721E+03   -0.36294E-07   -0.15618E-07 11850   0.519E-03
   1 F= -.36145464E+03 E0= -.36145464E+03  d E =0.000000E+00
  in kB      -4.93836    -4.87917    -5.01377     0.00120    -0.03883    -0.66219
  largest force 31.2 meV/Å
point 10
DAV:  14    -0.361454741513E+03    0.67066E-07   -0.11666E-07 11805   0.458E-03
   1 F= -.36145474E+03 E0= -.36145474E+03  d E =0.000000E+00
  in kB      -4.91166    -4.86213    -4.99672    -0.03884    -0.07206    -0.69047
  largest force 11.3 meV/Å
point 11
DAV:  14    -0.361454813824E+03    0.40272E-08   -0.18461E-07 11850   0.594E-03
   1 F= -.36145481E+03 E0= -.36145481E+03  d E =0.000000E+00
  in kB      -4.87949    -4.90193    -5.05852    -0.07133    -0.09295    -0.72802
  largest force 28.6 meV/Å
point 12
DAV:  14    -0.361454856379E+03    0.12396E-07   -0.17128E-07 11625   0.516E-03
   1 F= -.36145486E+03 E0= -.36145486E+03  d E =0.000000E+00
  in kB      -4.86795    -4.81226    -4.86129    -0.07846    -0.08949    -0.75245
  largest force 5.8 meV/Å
point 13
DAV:  14    -0.361454856315E+03   -0.47476E-09   -0.25694E-08 10320   0.214E-03
   1 F= -.36145486E+03 E0= -.36145486E+03  d E =0.000000E+00
  in kB      -4.86762    -4.81178    -4.86940    -0.07823    -0.08950    -0.75295
  largest force 5.8 meV/Å
```

The last point's cell, positions and forces are:

```
  volume of cell :      460.83
      direct lattice vectors                 reciprocal lattice vectors
     3.295292500 -0.001898700  0.045718200     0.303530179  0.000167905 -0.004820944
     0.001869300 -3.401809300 -0.000786400    -0.000334852 -0.293964158  0.011927117
    -0.652157000 -1.667567600-41.118358500     0.000337492  0.000005809 -0.024325625

 POSITION                                       TOTAL-FORCE (eV/Angst)
 -----------------------------------------------------------------------------------
      1.81043     -2.73238    -15.63770        -0.000015     -0.001845      0.002116
      1.77117     -2.75203    -20.09993        -0.000786     -0.001104      0.001200
      0.16157     -1.03567    -17.34017        -0.000079      0.000136      0.000580
      1.75960     -3.21541    -15.07442        -0.000347      0.001922     -0.002046
     -0.14386     -1.52071    -22.35395         0.000559      0.001978      0.002327
      0.05434     -1.05978    -21.80494        -0.001133     -0.001913     -0.002156
      1.91412     -1.26641     -4.64383        -0.000627      0.000033     -0.000646
      1.90658     -1.26603     -2.53645        -0.000366      0.000004     -0.000034
      1.25942     -4.63509    -40.58460        -0.000075      0.000048     -0.000302
     -0.40413     -4.63440    -38.93714        -0.000017     -0.000020     -0.001033
      1.24086     -2.93378    -38.84915        -0.000266     -0.000026      0.000042
     -0.43128     -2.93614    -37.35021         0.000131      0.000010      0.000167
      0.29061     -2.96681     -2.56680         0.000483      0.000015     -0.000571
      0.23694     -2.96611     -4.54407         0.001311     -0.000060      0.000758
      1.93103     -1.26627     -0.62464         0.000189      0.000020     -0.000260
      0.27630     -2.96587     -0.62666        -0.000075      0.000096     -0.000133
      0.19001     -1.50108    -13.46443        -0.001037      0.000361      0.000629
     -0.00469     -1.50668    -17.89109        -0.000309     -0.000339     -0.000211
      1.45838     -3.23087    -23.99480        -0.000586     -0.000524      0.000582
      1.58149     -2.75687    -24.55442        -0.000029      0.000253     -0.001033
      1.37435     -3.19262    -28.30523        -0.000195     -0.000644      0.001034
     -0.19518     -1.07044    -26.20286         0.000785      0.000640      0.001023
      1.56522     -3.22102    -19.56080         0.000506      0.001184     -0.000826
      1.85675     -3.16610    -10.70972        -0.001417     -0.003169      0.004689
     -0.43933     -4.63771    -36.03822        -0.000831     -0.000074      0.000413
      0.24865     -2.96905     -6.44604        -0.000384     -0.000017      0.000159
      1.34134     -2.86558    -28.97444         0.000728      0.000605     -0.001107
     -0.23063     -1.51314    -26.79949        -0.000421     -0.000744     -0.001381
      1.82567     -2.75557    -11.33144         0.001313      0.003018     -0.004680
      0.14677     -1.03960    -12.88257         0.000890     -0.000595     -0.000750
      1.87699     -2.96692     -5.53716        -0.000125      0.000378     -0.001614
      1.93670     -2.96683     -1.51579         0.000990      0.000344      0.000258
      0.26992     -1.26573     -3.56117         0.002542      0.000635     -0.000495
      1.22593     -4.63447    -37.30508         0.002261     -0.000062      0.000154
     -0.38715     -2.93255    -40.27174         0.000475      0.000050      0.000730
      0.19695     -1.26635     -7.91095         0.000267     -0.000086      0.000415
      1.20099     -2.94571    -34.23411         0.000075     -0.000203      0.000153
     -0.44527     -1.31567    -31.92728        -0.004386     -0.000306      0.001847
 -----------------------------------------------------------------------------------
    total drift:                               -0.001408     -0.000189      0.000470
```

Strain 2 reversed is ε₅ = −3%.

```
point 1
DAV:  27    -0.361417871098E+03   -0.34865E-06   -0.23672E-06 18960   0.778E-03
   1 F= -.36141787E+03 E0= -.36141787E+03  d E =0.000000E+00
  in kB      -3.87191    -5.16606    -3.68859     0.41001     0.28847     9.33371
  largest force 231.3 meV/Å
point 2
DAV:  15    -0.361451168810E+03    0.88612E-06   -0.63930E-07 12930   0.112E-02
   1 F= -.36145117E+03 E0= -.36145117E+03  d E =0.000000E+00
  in kB      -5.01681    -5.44295    -4.93564     0.40055    -0.07128     1.93137
  largest force 30.3 meV/Å
point 3
DAV:  11    -0.361453287168E+03   -0.97087E-06   -0.43730E-06 20715   0.132E-02
   1 F= -.36145329E+03 E0= -.36145329E+03  d E =0.000000E+00
  in kB      -5.07331    -5.21860    -4.90925     0.33221    -0.13243     1.18081
  largest force 17.9 meV/Å
point 4
DAV:  10    -0.361453926211E+03   -0.57691E-06   -0.33614E-06 15045   0.108E-02
   1 F= -.36145393E+03 E0= -.36145393E+03  d E =0.000000E+00
  in kB      -4.98570    -5.03609    -4.86239     0.28863    -0.09114     1.06729
  largest force 7.8 meV/Å
point 5
DAV:  14    -0.361454139651E+03    0.50011E-06   -0.25981E-07 12765   0.601E-03
   1 F= -.36145414E+03 E0= -.36145414E+03  d E =0.000000E+00
  in kB      -5.00607    -5.01973    -4.91601     0.27497    -0.07010     1.10602
  largest force 7.1 meV/Å
point 6
DAV:  14    -0.361453868992E+03    0.12080E-06   -0.28656E-07 12045   0.609E-03
   1 F= -.36145387E+03 E0= -.36145387E+03  d E =0.000000E+00
  in kB      -4.89870    -4.85502    -5.19431     0.16703    -0.02996     0.98561
  largest force 57.9 meV/Å
point 7
DAV:  14    -0.361454418353E+03    0.10700E-06   -0.22277E-07 11850   0.571E-03
   1 F= -.36145442E+03 E0= -.36145442E+03  d E =0.000000E+00
  in kB      -4.99927    -4.93264    -4.90109     0.24108    -0.02758     1.01926
  largest force 9.6 meV/Å
point 8
DAV:  14    -0.361454629725E+03    0.16911E-07   -0.24635E-07 11820   0.685E-03
   1 F= -.36145463E+03 E0= -.36145463E+03  d E =0.000000E+00
  in kB      -4.96952    -4.91864    -5.02933     0.20474    -0.02856     0.84891
  largest force 24.9 meV/Å
point 9
DAV:  14    -0.361454745738E+03    0.33295E-07   -0.14640E-07 11850   0.502E-03
   1 F= -.36145475E+03 E0= -.36145475E+03  d E =0.000000E+00
  in kB      -4.94978    -4.85794    -5.01985     0.18096    -0.01038     0.70631
  largest force 18.4 meV/Å
point 10
DAV:  14    -0.361454835911E+03    0.10199E-07   -0.13914E-07 11850   0.499E-03
   1 F= -.36145484E+03 E0= -.36145484E+03  d E =0.000000E+00
  in kB      -4.95604    -4.81662    -4.94087     0.16871    -0.02468     0.55485
  largest force 6.0 meV/Å
point 11
DAV:  14    -0.361454835930E+03   -0.32196E-09   -0.31821E-08 10695   0.223E-03
   1 F= -.36145484E+03 E0= -.36145484E+03  d E =0.000000E+00
  in kB      -4.95639    -4.81495    -4.94635     0.16883    -0.02514     0.55443
  largest force 6.0 meV/Å
```

The last point's cell, positions and forces are:

```
  volume of cell :      460.83
      direct lattice vectors                 reciprocal lattice vectors
     3.295403900 -0.001898700 -0.053142200     0.303522134  0.000167901  0.004284840
     0.001893700 -3.401809300 -0.000842800     0.000022891 -0.293964158  0.011922438
     0.581377800 -1.667567600-41.117296900    -0.000392289  0.000005809 -0.024326447

 POSITION                                       TOTAL-FORCE (eV/Angst)
 -----------------------------------------------------------------------------------
      2.19124     -2.73072    -15.71543        -0.000512     -0.000481      0.000583
      2.36765     -2.75348    -20.17227        -0.000111      0.000087     -0.000418
      0.65668     -1.03000    -17.35922        -0.000716      0.000306      0.000385
      2.14555     -3.20820    -15.14710        -0.000915      0.000001     -0.000513
      0.53592     -1.52049    -22.37544         0.000621      0.000178      0.000388
      0.74162     -1.05461    -21.83354        -0.000210     -0.000098      0.000151
      1.86414     -1.26392     -4.69411         0.000122      0.000136      0.001452
      1.87610     -1.26582     -2.58625         0.001704      0.000163     -0.000371
      2.46437     -4.63551    -40.63355         0.000260     -0.000021      0.000121
      0.83870     -4.63512    -38.93635        -0.000375      0.000036     -0.000965
      2.48640     -2.93449    -38.89772         0.001380     -0.000096      0.000023
      0.86639     -2.93710    -37.34883        -0.000013      0.000138     -0.000406
      0.20026     -2.96553     -2.56707        -0.001263     -0.000021     -0.000186
      0.24746     -2.96452     -4.54415        -0.000525     -0.000396     -0.000981
      1.85976     -1.26656     -0.67432        -0.000659      0.000233     -0.000376
      0.21970     -2.96658     -0.62726         0.000874      0.000201      0.001052
      0.46775     -1.49987    -13.48967         0.001191     -0.003847     -0.004433
      0.48444     -1.50619    -17.90378        -0.000346     -0.000245     -0.000766
      2.25082     -3.22533    -24.05638         0.000110     -0.000346      0.000498
      2.37603     -2.75976    -24.62261         0.000967      0.000187     -0.000203
      2.44030     -3.19411    -28.35455        -0.001492      0.002352     -0.004321
      0.73324     -1.06997    -26.20691         0.001019     -0.001743     -0.002609
      2.15081     -3.20947    -19.62635        -0.000263     -0.000301      0.000449
      2.11326     -3.17149    -10.78845        -0.000861     -0.000367      0.002170
      0.88260     -4.63868    -36.03730         0.002547     -0.000012      0.000225
      0.23258     -2.96433     -6.44663        -0.004239     -0.000469      0.000353
      2.42403     -2.85713    -29.01963         0.001136     -0.002630      0.004031
      0.70872     -1.51331    -26.80375         0.000308      0.001716      0.001884
      1.93842     -2.78568    -11.40230         0.000650      0.001690      0.000846
      0.37931     -1.05435    -12.90081        -0.000833      0.003204      0.004396
      1.90066     -2.96422     -5.58714         0.003240      0.001299      0.000400
      1.85235     -2.96699     -1.56559        -0.000383      0.000741      0.001309
      0.21506     -1.26437     -3.56145         0.001856      0.000455     -0.004368
      2.50981     -4.63526    -37.35345        -0.002737     -0.000222      0.000530
      0.81577     -2.93324    -40.27100        -0.000591      0.000172      0.001129
      0.29844     -1.26167     -7.91192         0.002080     -0.002038     -0.001313
      2.55627     -2.94782    -34.28159         0.000162     -0.000078     -0.001532
      0.94329     -1.31758    -31.92655        -0.003184      0.000117      0.001385
 -----------------------------------------------------------------------------------
    total drift:                               -0.000402     -0.000647      0.000073
```

Strain 3 is ε₆ = 3%.

```
point 1
DAV:  30    -0.361442431138E+03   -0.15073E-05   -0.80884E-06 18915   0.124E-02
   1 F= -.36144243E+03 E0= -.36144243E+03  d E =0.000000E+00
  in kB      -4.70816    -5.37162    -5.15567    -3.45371     0.02298    -0.30639
  largest force 153.8 meV/Å
point 2
DAV:  11    -0.361444535724E+03    0.95377E-06   -0.52036E-06 17145   0.143E-02
   1 F= -.36144454E+03 E0= -.36144454E+03  d E =0.000000E+00
  in kB      -4.79557    -5.20165    -5.12977    -3.03291    -0.02176    -0.31197
  largest force 14.2 meV/Å
point 3
DAV:  10    -0.361444851366E+03    0.35110E-06   -0.71053E-06 18210   0.147E-02
   1 F= -.36144485E+03 E0= -.36144485E+03  d E =0.000000E+00
  in kB      -4.54826    -4.96046    -4.67181    -2.94006    -0.07946    -0.32303
  largest force 16.9 meV/Å
point 4
DAV:   9    -0.361445254556E+03   -0.10827E-06   -0.14879E-05 23175   0.186E-02
   1 F= -.36144525E+03 E0= -.36144525E+03  d E =0.000000E+00
  in kB      -4.56121    -5.15051    -4.79077    -2.79416    -0.13364    -0.31718
  largest force 14.2 meV/Å
point 5
DAV:  16    -0.361439758446E+03   -0.12869E-05   -0.70578E-06 11850   0.802E-03
   1 F= -.36143976E+03 E0= -.36143976E+03  d E =0.000000E+00
  in kB      -4.24431    -5.66731    -5.05552    -2.20498    -0.07074     0.36863
  largest force 152.8 meV/Å
point 6
DAV:  14    -0.361445313983E+03    0.32342E-08   -0.81349E-07 11850   0.812E-03
   1 F= -.36144531E+03 E0= -.36144531E+03  d E =0.000000E+00
  in kB      -4.61504    -5.25253    -4.80854    -2.69042    -0.08115    -0.16377
  largest force 24.3 meV/Å
point 7
DAV:  14    -0.361445357341E+03   -0.44191E-07   -0.31770E-07 11805   0.751E-03
   1 F= -.36144536E+03 E0= -.36144536E+03  d E =0.000000E+00
  in kB      -4.69348    -5.40141    -5.01268    -2.73370    -0.05826    -0.07884
  largest force 20.1 meV/Å
point 8
DAV:  14    -0.361445400192E+03    0.14215E-07   -0.10002E-07 11475   0.380E-03
   1 F= -.36144540E+03 E0= -.36144540E+03  d E =0.000000E+00
  in kB      -4.68545    -5.36425    -5.01969    -2.77341    -0.08673    -0.14311
  largest force 25.2 meV/Å
point 9
DAV:  14    -0.361445440140E+03   -0.93751E-08   -0.13090E-07 11295   0.433E-03
   1 F= -.36144544E+03 E0= -.36144544E+03  d E =0.000000E+00
  in kB      -4.67331    -5.27515    -4.95488    -2.76625    -0.08783    -0.15179
  largest force 4.4 meV/Å
point 10
DAV:  14    -0.361445440126E+03    0.69667E-09   -0.24091E-08 10350   0.198E-03
   1 F= -.36144544E+03 E0= -.36144544E+03  d E =0.000000E+00
  in kB      -4.67250    -5.27462    -4.94902    -2.76614    -0.08757    -0.15142
  largest force 4.4 meV/Å
```

The last point's cell, positions and forces are:

```
  volume of cell :      460.83
      direct lattice vectors                 reciprocal lattice vectors
     3.295319700  0.047531500 -0.003712000     0.303523639 -0.004384948 -0.000267992
    -0.049145600 -3.401781100 -0.000814600     0.004254472 -0.294027973  0.011922094
    -0.060403100 -1.668098400-41.117827700    -0.000027486  0.000006221 -0.024320563

 POSITION                                       TOTAL-FORCE (eV/Angst)
 -----------------------------------------------------------------------------------
      1.96922     -2.70319    -15.66150        -0.000515     -0.000273      0.000128
      2.03581     -2.71574    -20.13975         0.000347      0.002206     -0.002417
      0.39748     -1.02398    -17.34115        -0.001408     -0.002759     -0.003167
      1.94172     -3.18763    -15.09792         0.000331      0.000198     -0.000372
      0.18901     -1.50583    -22.38097         0.000555      0.000158      0.000775
      0.38719     -1.04249    -21.83410        -0.000706     -0.000367     -0.000237
      1.89202     -1.24376     -4.66934         0.000069      0.000093     -0.000328
      1.87561     -1.23401     -2.56127         0.000011      0.000015     -0.000104
      1.75550     -4.60262    -40.60817         0.000266      0.000376     -0.000390
      0.10665     -4.62650    -38.93494         0.000132      0.000158     -0.000445
      1.77858     -2.90113    -38.87163         0.000213      0.000027     -0.000129
      0.13475     -2.92938    -37.34862         0.000186      0.000032     -0.000080
      0.17715     -2.96495     -2.56694         0.000268      0.000238     -0.000223
      0.24443     -2.96356     -4.54459         0.000133      0.000200     -0.000060
      1.83598     -1.23364     -0.64856         0.000215      0.000238      0.000015
      0.16939     -2.95566     -0.62581         0.000134      0.000038     -0.000256
      0.38040     -1.50210    -13.46365        -0.000267      0.000846      0.001152
      0.23787     -1.49848    -17.89118         0.001239      0.002694      0.003250
      1.82393     -3.19121    -24.04905         0.000524      0.001101     -0.000981
      1.94011     -2.71793    -24.61085        -0.000818     -0.001410      0.001591
      1.84791     -3.17077    -28.33551        -0.000778      0.000402     -0.001177
      0.22710     -1.06205    -26.21986         0.000191     -0.001719     -0.002008
      1.82525     -3.17763    -19.59648        -0.000598     -0.002400      0.002799
      2.03914     -3.13704    -10.73469        -0.000306      0.000779     -0.001399
      0.10900     -4.63200    -36.03475        -0.000207     -0.000032     -0.000536
      0.25570     -2.97077     -6.44788         0.000139      0.000182     -0.000954
      1.77774     -2.84395    -29.00210         0.000147     -0.000825      0.001114
      0.24512     -1.50597    -26.81652        -0.000792      0.001315      0.002358
      1.87147     -2.74839    -11.34890         0.000374     -0.000733      0.001330
      0.26857     -1.05166    -12.88226         0.000213     -0.000802     -0.001242
      1.91069     -2.94486     -5.56284         0.000486      0.000233      0.000748
      1.81569     -2.93401     -1.54015        -0.001085     -0.000422      0.000930
      0.22886     -1.26230     -3.56187         0.000210     -0.000428     -0.001113
      1.75540     -4.60181    -37.32841         0.000224      0.000081      0.000996
      0.12871     -2.92415    -40.27007         0.000220      0.000128      0.000684
      0.36778     -1.26805     -7.91118         0.000390      0.000274      0.000658
      1.78388     -2.92040    -34.25434        -0.000893     -0.000169     -0.003676
      0.06283     -1.35540    -31.91415         0.001155      0.000325      0.002766
 -----------------------------------------------------------------------------------
    total drift:                               -0.000657     -0.000369     -0.003686
```

Strain 3 reversed is ε₆ = −3%.

```
point 1
DAV:  37    -0.361440590154E+03    0.57773E-06   -0.52856E-06 18750   0.133E-02
   1 F= -.36144059E+03 E0= -.36144059E+03  d E =0.000000E+00
  in kB      -4.42824    -4.54150    -4.30809     3.67823    -0.08054     0.24790
  largest force 157.8 meV/Å
point 2
DAV:  11    -0.361442666006E+03   -0.69360E-07   -0.90860E-06 11850   0.890E-03
   1 F= -.36144267E+03 E0= -.36144267E+03  d E =0.000000E+00
  in kB      -4.62458    -5.12663    -4.94593     3.28631    -0.18622     0.22407
  largest force 13.2 meV/Å
point 3
DAV:  10    -0.361443033378E+03    0.13262E-05   -0.68086E-06 11880   0.148E-02
   1 F= -.36144303E+03 E0= -.36144303E+03  d E =0.000000E+00
  in kB      -4.52426    -5.09994    -4.84272     3.16467    -0.21746     0.20589
  largest force 16.0 meV/Å
point 4
DAV:  15    -0.361439771608E+03   -0.17539E-05   -0.32531E-06 12375   0.981E-03
   1 F= -.36143977E+03 E0= -.36143977E+03  d E =0.000000E+00
  in kB      -4.19386    -5.49944    -4.87416     2.39978    -0.07504    -0.35236
  largest force 83.4 meV/Å
point 5
DAV:  14    -0.361443340162E+03    0.10918E-06   -0.55585E-06 11850   0.839E-03
   1 F= -.36144334E+03 E0= -.36144334E+03  d E =0.000000E+00
  in kB      -4.51880    -5.16571    -4.83810     3.05734    -0.20734     0.13211
  largest force 12.6 meV/Å
point 6
DAV:  14    -0.361443193195E+03    0.30981E-06   -0.61683E-06 11790   0.625E-03
   1 F= -.36144319E+03 E0= -.36144319E+03  d E =0.000000E+00
  in kB      -4.36528    -5.31903    -4.90407     2.81910    -0.11056    -0.05974
  largest force 17.7 meV/Å
point 7
DAV:  14    -0.361443431424E+03   -0.33500E-07   -0.26300E-07 11820   0.553E-03
   1 F= -.36144343E+03 E0= -.36144343E+03  d E =0.000000E+00
  in kB      -4.49118    -5.21126    -4.87331     3.00648    -0.17905     0.09081
  largest force 3.7 meV/Å
point 8
DAV:  14    -0.361443471237E+03   -0.25936E-06   -0.91449E-07 11715   0.660E-03
   1 F= -.36144347E+03 E0= -.36144347E+03  d E =0.000000E+00
  in kB      -4.41878    -5.28267    -4.93482     2.93905    -0.08457    -0.02596
  largest force 12.9 meV/Å
point 9
DAV:  14    -0.361443509988E+03   -0.85402E-08   -0.77691E-07 11340   0.463E-03
   1 F= -.36144351E+03 E0= -.36144351E+03  d E =0.000000E+00
  in kB      -4.44147    -5.27378    -4.95001     2.94156    -0.13229     0.00592
  largest force 8.6 meV/Å
point 10
DAV:  14    -0.361443562994E+03   -0.15045E-06   -0.74764E-07 11445   0.519E-03
   1 F= -.36144356E+03 E0= -.36144356E+03  d E =0.000000E+00
  in kB      -4.44057    -5.25489    -4.94327     2.94889    -0.11467     0.02697
  largest force 4.6 meV/Å
point 11
DAV:  14    -0.361443657987E+03    0.72960E-08   -0.22546E-07 11790   0.509E-03
   1 F= -.36144366E+03 E0= -.36144366E+03  d E =0.000000E+00
  in kB      -4.43889    -5.29440    -5.12545     2.94688    -0.12327    -0.00755
  largest force 16.4 meV/Å
point 12
DAV:  14    -0.361443720313E+03    0.43051E-06   -0.53280E-06 11805   0.637E-03
   1 F= -.36144372E+03 E0= -.36144372E+03  d E =0.000000E+00
  in kB      -4.41437    -5.31919    -5.24347     2.94932    -0.06540    -0.01892
  largest force 25.9 meV/Å
point 13
DAV:  14    -0.361443788631E+03    0.12506E-06   -0.20193E-06 11655   0.526E-03
   1 F= -.36144379E+03 E0= -.36144379E+03  d E =0.000000E+00
  in kB      -4.37560    -5.14813    -4.94404     2.93916    -0.05645    -0.06353
  largest force 9.4 meV/Å
point 14
DAV:  14    -0.361443855631E+03    0.14743E-07   -0.21691E-06 11730   0.577E-03
   1 F= -.36144386E+03 E0= -.36144386E+03  d E =0.000000E+00
  in kB      -4.30395    -5.19406    -4.98322     2.90516    -0.13231    -0.10019
  largest force 21.7 meV/Å
point 15
DAV:  14    -0.361443832477E+03    0.20037E-06   -0.20316E-06 11760   0.599E-03
   1 F= -.36144383E+03 E0= -.36144383E+03  d E =0.000000E+00
  in kB      -4.26815    -5.24894    -5.10788     2.86250     0.01986    -0.12667
  largest force 72.5 meV/Å
point 16
DAV:  14    -0.361443930173E+03   -0.29574E-06   -0.40766E-06 11685   0.769E-03
   1 F= -.36144393E+03 E0= -.36144393E+03  d E =0.000000E+00
  in kB      -4.34546    -5.19885    -4.97441     2.87284    -0.09548    -0.08857
  largest force 7.5 meV/Å
point 17
DAV:  14    -0.361443875448E+03   -0.19649E-06   -0.51313E-06 11655   0.751E-03
   1 F= -.36144388E+03 E0= -.36144388E+03  d E =0.000000E+00
  in kB      -4.33883    -5.27040    -5.04238     2.85144    -0.16593    -0.12061
  largest force 58.5 meV/Å
point 18
DAV:  14    -0.361443966246E+03    0.58932E-07   -0.76814E-07 10905   0.694E-03
   1 F= -.36144397E+03 E0= -.36144397E+03  d E =0.000000E+00
  in kB      -4.29750    -5.17210    -4.93564     2.87998    -0.16903    -0.13473
  largest force 29.5 meV/Å
point 19
DAV:  14    -0.361443930183E+03   -0.12277E-06   -0.14308E-05 11850   0.102E-02
   1 F= -.36144393E+03 E0= -.36144393E+03  d E =0.000000E+00
  in kB      -4.35127    -5.25127    -4.96827     2.89642    -0.08895    -0.08572
  largest force 7.7 meV/Å
point 20
DAV:  14    -0.361443930274E+03    0.14625E-07   -0.84640E-08 11400   0.238E-03
   1 F= -.36144393E+03 E0= -.36144393E+03  d E =0.000000E+00
  in kB      -4.35089    -5.21294    -4.97653     2.87691    -0.09405    -0.08745
  largest force 7.5 meV/Å
```

The last point's cell, positions and forces are:

```
  volume of cell :      460.83
      direct lattice vectors                 reciprocal lattice vectors
     3.295376700 -0.051328900 -0.003712000     0.303528674  0.004720830 -0.000267992
     0.052908600 -3.401837500 -0.000814600    -0.004566433 -0.294032656  0.011922095
    -0.010376100 -1.667036800-41.117827700    -0.000027311  0.000005399 -0.024320563

 POSITION                                       TOTAL-FORCE (eV/Angst)
 -----------------------------------------------------------------------------------
      2.06765     -2.75690    -15.66340        -0.000360     -0.003922      0.004519
      2.11114     -2.78639    -20.12042        -0.000360     -0.001447      0.001578
      0.42643     -1.04029    -17.33878        -0.000209     -0.000946     -0.000898
      1.96074     -3.23407    -15.10287         0.000080      0.003859     -0.004012
      0.20087     -1.52520    -22.35495         0.000341      0.000994      0.001282
      0.42565     -1.06667    -21.81427        -0.000117     -0.001333     -0.000976
      1.91871     -1.28226     -4.67249        -0.000164     -0.000098     -0.000549
      1.90499     -1.29057     -2.56547         0.000178      0.000377      0.000922
      1.89177     -4.65998    -40.61342         0.000385      0.000118     -0.000174
      0.24336     -4.63452    -38.94010         0.000416     -0.000215     -0.000205
      1.86460     -2.95828    -38.87655         0.000407     -0.000472      0.000056
      0.22176     -2.93786    -37.35453         0.000175     -0.000407      0.000085
      0.26132     -2.96097     -2.57129         0.000228      0.000011      0.000520
      0.31940     -2.96207     -4.54882         0.000658      0.000051      0.000654
      1.87153     -1.29072     -0.65305         0.000260      0.000299     -0.000148
      0.25499     -2.96773     -0.63056        -0.000009      0.000021      0.000085
      0.34398     -1.49475    -13.46931        -0.001132      0.004221      0.005851
      0.22248     -1.50507    -17.88236         0.000156      0.000947      0.001170
      1.89480     -3.26482    -24.03324        -0.001056     -0.001741      0.002411
      2.06564     -2.80376    -24.59109         0.001494      0.001435     -0.002247
      1.97576     -3.25664    -28.34235        -0.001308     -0.002764      0.005876
      0.35458     -1.09874    -26.21856         0.001612      0.004136      0.005975
      1.87424     -3.24104    -19.58168         0.000498      0.001509     -0.001322
      2.05107     -3.18112    -10.73978        -0.001946      0.003578     -0.005147
      0.24610     -4.63949    -36.04069         0.000732      0.000279     -0.000301
      0.32837     -2.95682     -6.45296        -0.000109     -0.000320      0.000781
      2.00270     -2.92448    -29.00920         0.000822      0.002880     -0.005697
      0.28145     -1.54173    -26.81135        -0.001974     -0.004362     -0.005820
      1.97330     -2.77113    -11.35817         0.001344     -0.003714      0.005574
      0.32714     -1.03287    -12.88620         0.000840     -0.004509     -0.005659
      1.98289     -2.98246     -5.56538        -0.000282      0.002482     -0.003479
      1.90116     -2.99095     -1.54458        -0.000231      0.000422      0.000442
      0.25764     -1.26184     -3.56590        -0.000184      0.000042     -0.000816
      1.89164     -4.65832    -37.33297        -0.001648      0.000015     -0.000139
      0.21476     -2.93245    -40.27440        -0.000474      0.000675     -0.000419
      0.34174     -1.25374     -7.91137         0.001868     -0.001638      0.000859
      1.87752     -2.97700    -34.26007         0.000800     -0.001001     -0.000305
      0.31598     -1.36820    -31.91935        -0.001733      0.000538     -0.000328
 -----------------------------------------------------------------------------------
    total drift:                               -0.000115     -0.000108     -0.002769
```

Strain 4 is ε₁ = 2%.

```
point 1
DAV:  27    -0.361405504976E+03    0.71864E-06   -0.16982E-06 17100   0.734E-03
   1 F= -.36140550E+03 E0= -.36140550E+03  d E =0.000000E+00
  in kB     -22.22881    -8.82420   -11.16104     0.06708    -0.10987    -0.05081
  largest force 75.3 meV/Å
point 2
DAV:  14    -0.361415456454E+03   -0.61896E-06   -0.28055E-06 15915   0.110E-02
   1 F= -.36141546E+03 E0= -.36141546E+03  d E =0.000000E+00
  in kB     -16.88592    -5.05085    -4.46267     0.04796    -0.03428     0.22861
  largest force 50.8 meV/Å
point 3
DAV:  12    -0.361417988583E+03    0.12208E-05   -0.82623E-06 14295   0.105E-02
   1 F= -.36141799E+03 E0= -.36141799E+03  d E =0.000000E+00
  in kB     -17.27036    -5.54216    -5.45317     0.08023    -0.24565     0.29552
  largest force 42.5 meV/Å
point 4
DAV:  10    -0.361418933350E+03   -0.18724E-05   -0.10676E-05 23655   0.130E-02
   1 F= -.36141893E+03 E0= -.36141893E+03  d E =0.000000E+00
  in kB     -17.53083    -5.63259    -5.97673     0.10394    -0.03456     0.24211
  largest force 33.1 meV/Å
point 5
DAV:  14    -0.361419513175E+03    0.14532E-07   -0.26464E-07 11850   0.471E-03
   1 F= -.36141951E+03 E0= -.36141951E+03  d E =0.000000E+00
  in kB     -17.24819    -5.31728    -5.48197     0.09800     0.01231     0.18585
  largest force 20.9 meV/Å
point 6
DAV:  14    -0.361419755796E+03    0.66484E-07   -0.19277E-07 11775   0.424E-03
   1 F= -.36141976E+03 E0= -.36141976E+03  d E =0.000000E+00
  in kB     -17.02563    -5.20390    -5.11547     0.09172    -0.01885     0.13026
  largest force 16.4 meV/Å
point 7
DAV:  14    -0.361419926416E+03    0.11032E-06   -0.32328E-07 11940   0.575E-03
   1 F= -.36141993E+03 E0= -.36141993E+03  d E =0.000000E+00
  in kB     -17.02012    -5.29078    -5.13217     0.08921    -0.05196     0.08600
  largest force 7.3 meV/Å
point 8
DAV:  14    -0.361420030383E+03    0.10659E-08   -0.14003E-07 11760   0.459E-03
   1 F= -.36142003E+03 E0= -.36142003E+03  d E =0.000000E+00
  in kB     -17.07432    -5.21984    -5.18678     0.08084    -0.05573     0.05032
  largest force 7.4 meV/Å
point 9
DAV:  14    -0.361420134230E+03   -0.14723E-07   -0.18724E-07 11760   0.549E-03
   1 F= -.36142013E+03 E0= -.36142013E+03  d E =0.000000E+00
  in kB     -17.08606    -5.12447    -5.20953     0.07569    -0.05696     0.01557
  largest force 5.9 meV/Å
point 10
DAV:  14    -0.361420243659E+03    0.59335E-08   -0.22910E-07 11760   0.561E-03
   1 F= -.36142024E+03 E0= -.36142024E+03  d E =0.000000E+00
  in kB     -17.14251    -5.15255    -5.35545     0.07220    -0.03696    -0.00965
  largest force 11.2 meV/Å
point 11
DAV:  14    -0.361420350828E+03    0.12140E-07   -0.17374E-07 11715   0.533E-03
   1 F= -.36142035E+03 E0= -.36142035E+03  d E =0.000000E+00
  in kB     -17.11319    -5.14692    -5.31945     0.06768    -0.06610    -0.01481
  largest force 10.6 meV/Å
point 12
DAV:  14    -0.361420482813E+03   -0.59299E-09   -0.24785E-07 11730   0.565E-03
   1 F= -.36142048E+03 E0= -.36142048E+03  d E =0.000000E+00
  in kB     -17.09123    -5.20370    -5.28775     0.06329    -0.06476    -0.00607
  largest force 7.1 meV/Å
point 13
DAV:  14    -0.361420563710E+03    0.65666E-08   -0.18611E-07 11640   0.484E-03
   1 F= -.36142056E+03 E0= -.36142056E+03  d E =0.000000E+00
  in kB     -17.05404    -5.17118    -5.20729     0.06468    -0.04983    -0.01111
  largest force 15.5 meV/Å
point 14
DAV:  14    -0.361420642069E+03    0.90386E-08   -0.23163E-07 11820   0.539E-03
   1 F= -.36142064E+03 E0= -.36142064E+03  d E =0.000000E+00
  in kB     -17.02122    -5.16125    -5.13770     0.05890    -0.05321    -0.00560
  largest force 7.3 meV/Å
point 15
DAV:  14    -0.361420672837E+03   -0.17939E-07   -0.13320E-07 11610   0.434E-03
   1 F= -.36142067E+03 E0= -.36142067E+03  d E =0.000000E+00
  in kB     -17.03701    -5.14493    -5.17427     0.06060    -0.04940    -0.02290
  largest force 17.3 meV/Å
point 16
DAV:  14    -0.361420706750E+03    0.31434E-07   -0.21004E-07 11730   0.542E-03
   1 F= -.36142071E+03 E0= -.36142071E+03  d E =0.000000E+00
  in kB     -17.05592    -5.05697    -5.11343     0.06731    -0.06279    -0.00034
  largest force 10.4 meV/Å
point 17
DAV:  14    -0.361420731597E+03   -0.76125E-08   -0.99657E-08 11205   0.371E-03
   1 F= -.36142073E+03 E0= -.36142073E+03  d E =0.000000E+00
  in kB     -17.03743    -5.04740    -5.12224     0.06221    -0.07258    -0.00153
  largest force 11.3 meV/Å
point 18
DAV:  14    -0.361420760254E+03    0.23228E-07   -0.10673E-07 11415   0.397E-03
   1 F= -.36142076E+03 E0= -.36142076E+03  d E =0.000000E+00
  in kB     -17.02497    -5.06368    -5.11622     0.06108    -0.02811     0.00116
  largest force 8.1 meV/Å
point 19
DAV:  14    -0.361420760197E+03    0.14832E-07   -0.48211E-08 11070   0.237E-03
   1 F= -.36142076E+03 E0= -.36142076E+03  d E =0.000000E+00
  in kB     -17.02440    -5.06015    -5.11216     0.06134    -0.02836     0.00133
  largest force 8.1 meV/Å
```

The last point's cell, positions and forces are:

```
  volume of cell :      470.15
      direct lattice vectors                 reciprocal lattice vectors
     3.361255200 -0.001898700 -0.003712000     0.297507706  0.000167900 -0.000267992
     0.001919100 -3.401809300 -0.000814600    -0.000152888 -0.293964158  0.011922094
    -0.036097400 -1.667567600-41.117827700    -0.000026855  0.000005809 -0.024320563

 POSITION                                       TOTAL-FORCE (eV/Angst)
 -----------------------------------------------------------------------------------
      2.02254     -2.73713    -15.56403        -0.000350     -0.004434      0.004903
      2.10209     -2.75518    -20.14846         0.000722      0.000948     -0.001034
      0.39365     -1.03833    -17.27716         0.000399      0.000997      0.000860
      1.95289     -3.21588    -14.99900         0.000433      0.004004     -0.004738
      0.21540     -1.51815    -22.44091        -0.000834     -0.001200     -0.001305
      0.40899     -1.06000    -21.88820         0.000774      0.001028      0.001510
      1.93097     -1.26057     -4.60596         0.000138      0.000331     -0.000761
      1.93228     -1.25920     -2.53787         0.000420     -0.000298      0.000274
      1.89897     -4.62786    -40.61564         0.000206     -0.000712      0.000072
      0.22013     -4.62754    -38.95294         0.000115     -0.000053      0.000114
      1.89977     -2.92674    -38.90449         0.000208      0.000113      0.000102
      0.22069     -2.93092    -37.41846         0.000002     -0.000070     -0.000026
      0.25159     -2.96017     -2.52789         0.000201      0.000036     -0.000315
      0.25228     -2.95988     -4.50446         0.000442     -0.000279     -0.000858
      1.93265     -1.25907     -0.63031         0.000323      0.000122      0.000100
      0.25335     -2.95864     -0.62118         0.000045     -0.000016     -0.000178
      0.30884     -1.51064    -13.34589        -0.001185      0.005129      0.006036
      0.23076     -1.50767    -17.83040        -0.000735     -0.000814     -0.001357
      1.90749     -3.22811    -24.14804         0.000172      0.001407     -0.001898
      2.05087     -2.76937    -24.71562        -0.000256     -0.001463      0.001840
      1.94354     -3.20428    -28.46624        -0.000418      0.002121     -0.004315
      0.31946     -1.08112    -26.35303         0.000379     -0.000864     -0.000870
      1.90092     -3.21232    -19.59765        -0.001118     -0.001187      0.001241
      1.99325     -3.19065    -10.62453        -0.001263      0.004395     -0.005654
      0.22361     -4.63254    -36.10825        -0.000125     -0.000059     -0.001340
      0.25100     -2.96358     -6.37619        -0.000175      0.000022      0.000126
      1.95404     -2.86640    -29.13099         0.000385     -0.002108      0.004388
      0.25979     -1.51900    -26.95137        -0.000702      0.000722      0.001135
      1.92060     -2.75972    -11.22914         0.001377     -0.004257      0.005957
      0.26640     -1.04499    -12.76708         0.000883     -0.005182     -0.006091
      1.93282     -2.96125     -5.48968        -0.000078      0.000573      0.000805
      1.93301     -2.95937     -1.52150        -0.000559     -0.000471     -0.000793
      0.25077     -1.25950     -3.51996         0.000097      0.000764      0.000210
      1.90276     -4.62645    -37.36611         0.000319      0.000454      0.001010
      0.21760     -2.92537    -40.27622        -0.000284      0.000444      0.000136
      0.25838     -1.26092     -7.79935         0.000083     -0.000310      0.000017
      1.90808     -2.94496    -34.32502        -0.000153      0.000275     -0.001592
      0.23416     -1.35000    -32.03274         0.000113     -0.000110      0.002289
 -----------------------------------------------------------------------------------
    total drift:                               -0.000638      0.000013      0.002291
```

Strain 4 reversed is ε₁ = −2%.

```
point 1
DAV:  30    -0.361399471423E+03    0.10793E-05   -0.55626E-06 19260   0.177E-02
   1 F= -.36139947E+03 E0= -.36139947E+03  d E =0.000000E+00
  in kB      15.81754    -1.42710     2.83810     0.21344    -0.03270     0.01582
  largest force 100.9 meV/Å
point 2
DAV:  15    -0.361413999333E+03    0.15787E-05   -0.74330E-07 14625   0.954E-03
   1 F= -.36141400E+03 E0= -.36141400E+03  d E =0.000000E+00
  in kB       9.09025    -4.71140    -5.02604     0.16911    -0.12970    -0.14030
  largest force 68.2 meV/Å
point 3
DAV:  11    -0.361415059869E+03    0.13975E-05   -0.58951E-06 15240   0.140E-02
   1 F= -.36141506E+03 E0= -.36141506E+03  d E =0.000000E+00
  in kB       9.33774    -4.11464    -4.62328     0.11812     0.06929    -0.19859
  largest force 53.7 meV/Å
point 4
DAV:  10    -0.361416300804E+03   -0.74114E-06   -0.72056E-06 24795   0.141E-02
   1 F= -.36141630E+03 E0= -.36141630E+03  d E =0.000000E+00
  in kB       9.81528    -4.05647    -4.21437     0.12990    -0.08757    -0.16812
  largest force 27.2 meV/Å
point 5
DAV:  14    -0.361416503895E+03    0.16004E-06   -0.14646E-07 11850   0.359E-03
   1 F= -.36141650E+03 E0= -.36141650E+03  d E =0.000000E+00
  in kB       9.61913    -4.32866    -4.55324     0.14399    -0.11547    -0.12656
  largest force 6.3 meV/Å
point 6
DAV:  14    -0.361416610510E+03    0.28630E-06   -0.28152E-07 12495   0.589E-03
   1 F= -.36141661E+03 E0= -.36141661E+03  d E =0.000000E+00
  in kB       9.54085    -4.33827    -4.67207     0.14421    -0.09499    -0.12861
  largest force 6.3 meV/Å
point 7
DAV:  14    -0.361416701170E+03    0.17642E-06   -0.23683E-07 12660   0.456E-03
   1 F= -.36141670E+03 E0= -.36141670E+03  d E =0.000000E+00
  in kB       9.54386    -4.31716    -4.70780     0.14326    -0.09769    -0.14597
  largest force 8.3 meV/Å
point 8
DAV:  14    -0.361416759517E+03    0.70555E-07   -0.21749E-07 12060   0.440E-03
   1 F= -.36141676E+03 E0= -.36141676E+03  d E =0.000000E+00
  in kB       9.50043    -4.36631    -4.77497     0.13922    -0.08963    -0.11104
  largest force 7.2 meV/Å
point 9
DAV:  14    -0.361416806590E+03    0.45657E-09   -0.11790E-07 11460   0.378E-03
   1 F= -.36141681E+03 E0= -.36141681E+03  d E =0.000000E+00
  in kB       9.45786    -4.39656    -4.81616     0.13832    -0.07467    -0.11177
  largest force 4.5 meV/Å
point 10
DAV:  14    -0.361416806637E+03    0.51677E-08   -0.47340E-08 10905   0.261E-03
   1 F= -.36141681E+03 E0= -.36141681E+03  d E =0.000000E+00
  in kB       9.46086    -4.39365    -4.80857     0.13868    -0.07426    -0.11216
  largest force 4.3 meV/Å
```

The last point's cell, positions and forces are:

```
  volume of cell :      451.71
      direct lattice vectors                 reciprocal lattice vectors
     3.229441200 -0.001898700 -0.003712000     0.309650884  0.000167906 -0.000267992
     0.001843900 -3.401809300 -0.000814600    -0.000159128 -0.293964158  0.011922094
    -0.034681800 -1.667567600-41.117827700    -0.000027951  0.000005809 -0.024320563

 POSITION                                       TOTAL-FORCE (eV/Angst)
 -----------------------------------------------------------------------------------
      1.97845     -2.73014    -15.68709         0.000108     -0.000199      0.000213
      2.05062     -2.74731    -20.13778        -0.000289     -0.000170      0.000060
      0.42056     -1.02976    -17.35117        -0.000179      0.000016     -0.000169
      1.93847     -3.21162    -15.12168        -0.000193      0.000139     -0.001170
      0.18821     -1.51123    -22.37611         0.000025     -0.000015      0.000432
      0.40972     -1.05096    -21.83561        -0.000263     -0.000124      0.000633
      1.86965     -1.26826     -4.72814         0.000089      0.000002     -0.000185
      1.85105     -1.27027     -2.58017         0.000090      0.000184     -0.000164
      1.77836     -4.64048    -40.58953         0.000012      0.000140      0.000165
      0.16148     -4.64050    -38.91007         0.000045      0.000119      0.000057
      1.77496     -2.94028    -38.82718         0.000070      0.000128      0.000101
      0.16517     -2.94264    -37.27054         0.000075      0.000045     -0.000004
      0.20831     -2.96973     -2.60286        -0.000015      0.000028     -0.000015
      0.28310     -2.96867     -4.58314         0.000046      0.000231     -0.000237
      1.80754     -1.27130     -0.65988        -0.000059     -0.000006     -0.000174
      0.19981     -2.97161     -0.62318         0.000015      0.000139     -0.000149
      0.39160     -1.49990    -13.51901        -0.000395     -0.000039      0.000879
      0.23365     -1.50070    -17.89552        -0.000038     -0.000027     -0.000564
      1.81852     -3.22073    -24.03191        -0.000138      0.000084      0.000487
      1.95109     -2.75140    -24.59339         0.000022     -0.000187      0.000741
      1.86833     -3.18163    -28.24617        -0.000958      0.001186     -0.003648
      0.25017     -1.06611    -26.17126         0.000863     -0.002369     -0.003492
      1.81669     -3.20531    -19.60063        -0.000067     -0.000111      0.000138
      2.04601     -3.16530    -10.81780        -0.000627     -0.000287     -0.000035
      0.16382     -4.64434    -35.95734         0.000052      0.000094     -0.000224
      0.29624     -2.97147     -6.52756         0.000403      0.000287     -0.000074
      1.81867     -2.85828    -28.91642         0.000888     -0.001707      0.002728
      0.25484     -1.50664    -26.77074        -0.000889      0.002402      0.003264
      1.88391     -2.76831    -11.42817         0.000122      0.000350      0.000625
      0.28569     -1.04665    -12.93872         0.000499     -0.000226     -0.000681
      1.91789     -2.96849     -5.63184         0.000445     -0.000046      0.000022
      1.81269     -2.97184     -1.55452         0.000694      0.000118     -0.000764
      0.23860     -1.26834     -3.60084         0.000021     -0.000391      0.002462
      1.77671     -4.64144    -37.28176        -0.000070      0.000124     -0.000250
      0.15777     -2.93859    -40.25410        -0.000027     -0.000169      0.000015
      0.38306     -1.26873     -8.00777        -0.000469      0.000199      0.000532
      1.78139     -2.95230    -34.17474         0.000021      0.000551      0.000048
      0.17433     -1.31215    -31.80761         0.000068     -0.000493     -0.001601
 -----------------------------------------------------------------------------------
    total drift:                               -0.000144     -0.000334     -0.000645
```

Strain 5 is ε₂ = 2%.

```
point 1
DAV:  35    -0.361406299767E+03    0.14557E-05   -0.15002E-05 16560   0.122E-02
   1 F= -.36140630E+03 E0= -.36140630E+03  d E =0.000000E+00
  in kB      -7.86334   -22.15991   -11.95671    -0.08206     0.02720    -0.00716
  largest force 223.0 meV/Å
point 2
DAV:  16    -0.361416059476E+03    0.15103E-05   -0.13397E-05 12885   0.101E-02
   1 F= -.36141606E+03 E0= -.36141606E+03  d E =0.000000E+00
  in kB      -4.03576   -16.57006    -3.80036     0.07524     0.03135     0.02806
  largest force 59.8 meV/Å
point 3
DAV:  11    -0.361417574256E+03    0.12373E-05   -0.83856E-06 21420   0.143E-02
   1 F= -.36141757E+03 E0= -.36141757E+03  d E =0.000000E+00
  in kB      -4.94246   -17.04308    -4.87163     0.15078    -0.17209     0.10927
  largest force 61.8 meV/Å
point 4
DAV:  10    -0.361419630389E+03   -0.24740E-06   -0.11624E-05 22275   0.202E-02
   1 F= -.36141963E+03 E0= -.36141963E+03  d E =0.000000E+00
  in kB      -5.29142   -17.85311    -5.78403     0.11437    -0.02834     0.05049
  largest force 27.0 meV/Å
point 5
DAV:  14    -0.361419636472E+03    0.35479E-07   -0.30468E-07 11850   0.555E-03
   1 F= -.36141964E+03 E0= -.36141964E+03  d E =0.000000E+00
  in kB      -4.96044   -17.61909    -5.26169     0.09845    -0.01139     0.03628
  largest force 18.5 meV/Å
point 6
DAV:  14    -0.361419951831E+03    0.16418E-06   -0.23104E-07 11895   0.549E-03
   1 F= -.36141995E+03 E0= -.36141995E+03  d E =0.000000E+00
  in kB      -4.88479   -17.43973    -5.08601     0.10535     0.05253     0.03572
  largest force 11.6 meV/Å
point 7
DAV:  14    -0.361420051620E+03   -0.30208E-07   -0.17409E-07 11730   0.512E-03
   1 F= -.36142005E+03 E0= -.36142005E+03  d E =0.000000E+00
  in kB      -5.05465   -17.60554    -5.35774     0.11228     0.03684     0.01524
  largest force 6.0 meV/Å
point 8
DAV:  14    -0.361420103029E+03   -0.16764E-07   -0.13713E-07 11475   0.496E-03
   1 F= -.36142010E+03 E0= -.36142010E+03  d E =0.000000E+00
  in kB      -4.99068   -17.58630    -5.29110     0.10850    -0.01012     0.00629
  largest force 7.2 meV/Å
point 9
DAV:  14    -0.361420157418E+03   -0.14446E-07   -0.19408E-07 11655   0.551E-03
   1 F= -.36142016E+03 E0= -.36142016E+03  d E =0.000000E+00
  in kB      -4.95237   -17.57617    -5.29031     0.10470    -0.00300    -0.01387
  largest force 7.3 meV/Å
point 10
DAV:  14    -0.361420207897E+03   -0.17208E-07   -0.15350E-07 11775   0.491E-03
   1 F= -.36142021E+03 E0= -.36142021E+03  d E =0.000000E+00
  in kB      -4.88719   -17.52233    -5.21489     0.10905    -0.01984    -0.00465
  largest force 9.6 meV/Å
point 11
DAV:  14    -0.361420256196E+03    0.23196E-07   -0.22873E-07 11850   0.592E-03
   1 F= -.36142026E+03 E0= -.36142026E+03  d E =0.000000E+00
  in kB      -4.79434   -17.46707    -5.08878     0.11034    -0.04055    -0.01123
  largest force 7.5 meV/Å
point 12
DAV:  14    -0.361420278417E+03   -0.86311E-08   -0.10935E-07 11175   0.358E-03
   1 F= -.36142028E+03 E0= -.36142028E+03  d E =0.000000E+00
  in kB      -4.80998   -17.45877    -5.07615     0.11102    -0.03675    -0.00797
  largest force 4.4 meV/Å
point 13
DAV:  14    -0.361420278376E+03    0.18263E-08   -0.19287E-08 10365   0.170E-03
   1 F= -.36142028E+03 E0= -.36142028E+03  d E =0.000000E+00
  in kB      -4.80966   -17.45962    -5.08103     0.11120    -0.03675    -0.00816
  largest force 4.4 meV/Å
```

The last point's cell, positions and forces are:

```
  volume of cell :      470.15
      direct lattice vectors                 reciprocal lattice vectors
     3.295348200 -0.001936700 -0.003712000     0.303457863  0.000164611 -0.000267992
     0.001881500 -3.469845500 -0.000814600    -0.000155948 -0.288200153  0.011922095
    -0.035389600 -1.700919000-41.117827700    -0.000027392  0.000005695 -0.024320563

 POSITION                                       TOTAL-FORCE (eV/Angst)
 -----------------------------------------------------------------------------------
      2.01999     -2.79591    -15.64081        -0.000059     -0.000042      0.000431
      2.06493     -2.80970    -20.14676        -0.000035      0.000094     -0.000169
      0.40893     -1.06146    -17.34131         0.000170      0.000737      0.001092
      1.96309     -3.28343    -15.08216        -0.000207      0.000096      0.000339
      0.21143     -1.54715    -22.39494        -0.000319     -0.000594     -0.001084
      0.39676     -1.07724    -21.84927         0.000203      0.000496      0.000299
      1.90434     -1.29112     -4.64042        -0.000070      0.000116     -0.000930
      1.89213     -1.29143     -2.52781         0.000177     -0.000158     -0.000389
      1.83106     -4.72801    -40.61058        -0.000098     -0.000107      0.000040
      0.18212     -4.72730    -38.95845        -0.000160     -0.000060      0.000204
      1.82856     -2.99271    -38.88056        -0.000133     -0.000055     -0.000140
      0.18246     -2.99547    -37.37887        -0.000198     -0.000085     -0.000038
      0.22451     -3.02575     -2.54567         0.000342     -0.000071     -0.001146
      0.27583     -3.02517     -4.49374         0.000227     -0.000031     -0.000857
      1.86105     -1.29172     -0.63967        -0.000094     -0.000013      0.000149
      0.21885     -3.02527     -0.60565         0.000009     -0.000241      0.000042
      0.36602     -1.53761    -13.41782        -0.000143     -0.002612     -0.003317
      0.25159     -1.53998    -17.88826        -0.000448     -0.000788     -0.000623
      1.86749     -3.28745    -24.09109        -0.000408     -0.000737      0.000524
      1.98955     -2.81380    -24.65120         0.000194      0.000676     -0.001374
      1.89508     -3.25344    -28.41498        -0.000496     -0.000306      0.000523
      0.27636     -1.08847    -26.28596         0.000343     -0.001688     -0.002150
      1.87165     -3.27896    -19.60330        -0.000132     -0.000217      0.000167
      2.03409     -3.22324    -10.65970        -0.000678      0.000343     -0.001641
      0.18526     -4.73087    -36.07664        -0.000111     -0.000119      0.000991
      0.28228     -3.02808     -6.40349        -0.000357     -0.000184      0.000366
      1.87187     -2.91617    -29.07945         0.000568      0.000477     -0.000443
      0.24565     -1.53669    -26.87882        -0.000421      0.001435      0.001880
      1.92409     -2.81989    -11.27732         0.000380     -0.000715      0.000852
      0.30202     -1.07354    -12.84018        -0.000238      0.002844      0.003395
      1.93514     -3.02550     -5.50542        -0.001345     -0.000002      0.002352
      1.86443     -3.02617     -1.51753         0.000520      0.000036     -0.000275
      0.24488     -1.29090     -3.52800         0.000834      0.000810      0.002118
      1.83145     -4.72697    -37.35324        -0.000069     -0.000226     -0.000254
      0.17887     -2.99132    -40.27190         0.000159      0.000012      0.000297
      0.32567     -1.29154     -7.82702         0.000501      0.000571     -0.001418
      1.83193     -3.00747    -34.29840         0.000842      0.000110      0.000072
      0.19035     -1.33400    -32.00556         0.000749      0.000196      0.000113
 -----------------------------------------------------------------------------------
    total drift:                               -0.000092      0.000179     -0.003750
```

Strain 5 reversed is ε₂ = −2%.

```
point 1
DAV:  35    -0.361404873582E+03    0.17301E-05   -0.12690E-05 20505   0.141E-02
   1 F= -.36140487E+03 E0= -.36140487E+03  d E =0.000000E+00
  in kB      -0.29266    13.41074     3.56258     0.32300    -0.13784    -0.12213
  largest force 230.7 meV/Å
point 2
DAV:  14    -0.361419748652E+03    0.12673E-05   -0.11711E-06 12225   0.117E-02
   1 F= -.36141975E+03 E0= -.36141975E+03  d E =0.000000E+00
  in kB      -3.96745     6.37437    -4.99404     0.16239    -0.05232    -0.00896
  largest force 80.2 meV/Å
point 3
DAV:  10    -0.361422710630E+03   -0.10858E-06   -0.17783E-05 24990   0.224E-02
   1 F= -.36142271E+03 E0= -.36142271E+03  d E =0.000000E+00
  in kB      -3.51884     6.74658    -4.78671     0.15142     0.00485    -0.13497
  largest force 51.5 meV/Å
point 4
DAV:  10    -0.361423946917E+03    0.23833E-06   -0.46166E-06 14025   0.122E-02
   1 F= -.36142395E+03 E0= -.36142395E+03  d E =0.000000E+00
  in kB      -3.60145     7.21588    -4.33663     0.11811     0.04267    -0.15788
  largest force 23.7 meV/Å
point 5
DAV:  14    -0.361424084643E+03    0.50692E-07   -0.24940E-07 11850   0.591E-03
   1 F= -.36142408E+03 E0= -.36142408E+03  d E =0.000000E+00
  in kB      -3.74997     7.09850    -4.46665     0.14477    -0.07431    -0.13915
  largest force 17.9 meV/Å
point 6
DAV:  14    -0.361424263984E+03   -0.54537E-07   -0.22449E-07 11655   0.469E-03
   1 F= -.36142426E+03 E0= -.36142426E+03  d E =0.000000E+00
  in kB      -3.80685     6.97358    -4.59601     0.12661    -0.03301    -0.13649
  largest force 5.2 meV/Å
point 7
DAV:  14    -0.361424343430E+03   -0.19279E-07   -0.19536E-07 11550   0.482E-03
   1 F= -.36142434E+03 E0= -.36142434E+03  d E =0.000000E+00
  in kB      -3.84553     6.93197    -4.70351     0.12554     0.00411    -0.15300
  largest force 3.8 meV/Å
point 8
DAV:  14    -0.361424415345E+03    0.65784E-07   -0.17437E-07 11715   0.460E-03
   1 F= -.36142442E+03 E0= -.36142442E+03  d E =0.000000E+00
  in kB      -3.86831     6.93851    -4.73067     0.13656    -0.01911    -0.14758
  largest force 3.8 meV/Å
point 9
DAV:  14    -0.361424471740E+03    0.51248E-07   -0.25112E-07 11850   0.565E-03
   1 F= -.36142447E+03 E0= -.36142447E+03  d E =0.000000E+00
  in kB      -4.04067     6.77527    -4.93082     0.20623    -0.00373    -0.16093
  largest force 9.2 meV/Å
point 10
DAV:  14    -0.361424495408E+03   -0.42510E-08   -0.14232E-07 11685   0.399E-03
   1 F= -.36142450E+03 E0= -.36142450E+03  d E =0.000000E+00
  in kB      -4.10958     6.71926    -4.93898     0.22601    -0.02366    -0.13863
  largest force 6.4 meV/Å
point 11
DAV:  14    -0.361424550209E+03    0.89876E-08   -0.31801E-07 11505   0.664E-03
   1 F= -.36142455E+03 E0= -.36142455E+03  d E =0.000000E+00
  in kB      -4.09378     6.73948    -4.78609     0.22321    -0.02375    -0.11095
  largest force 6.7 meV/Å
point 12
DAV:  14    -0.361424563053E+03    0.15145E-07   -0.12260E-07 11400   0.451E-03
   1 F= -.36142456E+03 E0= -.36142456E+03  d E =0.000000E+00
  in kB      -4.08378     6.72786    -4.83102     0.22605    -0.03476    -0.14731
  largest force 4.4 meV/Å
point 13
DAV:  14    -0.361424562947E+03    0.10670E-07   -0.25556E-08 11715   0.213E-03
   1 F= -.36142456E+03 E0= -.36142456E+03  d E =0.000000E+00
  in kB      -4.07792     6.73377    -4.83361     0.22608    -0.03476    -0.14784
  largest force 2.9 meV/Å
```

The last point's cell, positions and forces are:

```
  volume of cell :      451.71
      direct lattice vectors                 reciprocal lattice vectors
     3.295348200 -0.001860700 -0.003712000     0.303457863  0.000171330 -0.000267992
     0.001881500 -3.333773100 -0.000814600    -0.000155943 -0.299963427  0.011922094
    -0.035389600 -1.634216200-41.117827700    -0.000027392  0.000005927 -0.024320563

 POSITION                                       TOTAL-FORCE (eV/Angst)
 -----------------------------------------------------------------------------------
      2.01324     -2.67873    -15.69657         0.000174     -0.000181      0.000524
      2.08564     -2.69857    -20.13242        -0.000492     -0.000241      0.000110
      0.42055     -1.01057    -17.35166        -0.000384     -0.000430     -0.000357
      1.97487     -3.15671    -15.12807        -0.000178      0.000014     -0.000186
      0.18923     -1.48856    -22.36074         0.000158      0.000333      0.000236
      0.41400     -1.03545    -21.81553        -0.000341     -0.000134      0.000098
      1.90405     -1.24361     -4.69160        -0.000205      0.000067      0.000896
      1.88567     -1.24545     -2.58963        -0.000279     -0.000107      0.000158
      1.81471     -4.54761    -40.59237        -0.000077     -0.000140     -0.000315
      0.16606     -4.54704    -38.90223        -0.000169     -0.000182     -0.000486
      1.81255     -2.88086    -38.85449        -0.000193     -0.000201     -0.000054
      0.17039     -2.88129    -37.31127        -0.000202     -0.000225      0.000011
      0.21207     -2.91112     -2.58028        -0.000278     -0.000118     -0.000303
      0.28245     -2.91011     -4.59091        -0.000210     -0.000341     -0.000133
      1.84531     -1.24625     -0.64860        -0.000057     -0.000073     -0.000566
      0.20336     -2.91224     -0.63867         0.000174     -0.000061     -0.000058
      0.39728     -1.48285    -13.51554        -0.000228      0.000009      0.000521
      0.23282     -1.47534    -17.90104         0.000172      0.000168     -0.000139
      1.85487     -3.16194    -24.01615        -0.000149      0.000426     -0.000407
      1.98804     -2.69822    -24.58217        -0.000082     -0.000344      0.000302
      1.90276     -3.10963    -28.27006        -0.000822      0.000449     -0.000683
      0.25986     -4.37220    -26.17909         0.000903     -0.000354     -0.000592
      1.84712     -3.14832    -19.59031         0.000087      0.000011     -0.000052
      2.09905     -3.11301    -10.80481         0.000484      0.000067      0.000960
      0.16837     -4.54883    -35.98250        -0.000147     -0.000008     -0.000376
      0.29722     -2.91166     -6.48757        -0.000409     -0.000385     -0.000262
      1.86021     -2.79114    -28.94314         0.000694     -0.000357      0.000753
      0.25835     -1.47297    -26.78204        -0.001075      0.000325      0.000480
      1.91830     -2.71675    -11.41037        -0.000440      0.000115     -0.000549
      0.29272     -1.03063    -12.93420         0.000187     -0.000048     -0.000149
      1.95253     -2.90987     -5.61421         0.001903      0.000513     -0.000285
      1.85007     -2.91297     -1.55802         0.000349      0.001528      0.000740
      0.23998     -1.24399     -3.58836         0.001679      0.000960      0.000171
      1.81410     -4.54792    -37.29767        -0.000282     -0.000106      0.000250
      0.16243     -2.87972    -40.26288         0.000010      0.000056     -0.000310
      0.44260     -1.24333     -7.98997        -0.000117     -0.000275      0.000399
      1.81757     -2.88217    -34.20839         0.000079      0.000606      0.002280
      0.18513     -4.57586    -31.81007        -0.000237     -0.001335     -0.002623
 -----------------------------------------------------------------------------------
    total drift:                                0.000976      0.000396     -0.000525
```

Strain 6 is ε₃ = 2%.

```
point 1
DAV:  30    -0.361412434195E+03   -0.44112E-06   -0.69740E-06 18240   0.893E-03
   1 F= -.36141243E+03 E0= -.36141243E+03  d E =0.000000E+00
  in kB     -11.02854   -12.11667   -19.96573    -0.04651     0.29362    -0.47884
  largest force 408.4 meV/Å
point 2
DAV:  19    -0.361446641083E+03    0.16257E-05   -0.95649E-06 18450   0.107E-02
   1 F= -.36144664E+03 E0= -.36144664E+03  d E =0.000000E+00
  in kB      -6.33411    -6.01969    -7.73329     0.14590    -0.05565    -0.24890
  largest force 109.5 meV/Å
point 3
DAV:  29    -0.361446653395E+03   -0.68995E-06   -0.18764E-05 18285   0.144E-02
   1 F= -.36144665E+03 E0= -.36144665E+03  d E =0.000000E+00
  in kB      -6.36492    -6.02122    -7.82367     0.14834    -0.05419    -0.24447
  largest force 109.4 meV/Å
point 4
DAV:  11    -0.361452209237E+03    0.24538E-06   -0.10509E-05 24510   0.233E-02
   1 F= -.36145221E+03 E0= -.36145221E+03  d E =0.000000E+00
  in kB      -5.73273    -5.71090    -6.69461     0.13889     0.08256     0.12651
  largest force 40.3 meV/Å
point 5
DAV:  10    -0.361452792149E+03   -0.83204E-06   -0.35001E-06 18510   0.128E-02
   1 F= -.36145279E+03 E0= -.36145279E+03  d E =0.000000E+00
  in kB      -5.17669    -5.29398    -5.87841     0.14563     0.05058     0.09284
  largest force 45.9 meV/Å
point 6
DAV:  14    -0.361453596313E+03    0.17557E-06   -0.35551E-07 13230   0.623E-03
   1 F= -.36145360E+03 E0= -.36145360E+03  d E =0.000000E+00
  in kB      -5.18511    -5.10635    -5.78295     0.14521     0.04729     0.05363
  largest force 8.6 meV/Å
point 7
DAV:  14    -0.361453912529E+03    0.44482E-07   -0.15633E-07 11850   0.426E-03
   1 F= -.36145391E+03 E0= -.36145391E+03  d E =0.000000E+00
  in kB      -5.10257    -5.03506    -5.62261     0.14720     0.02143     0.02860
  largest force 6.4 meV/Å
point 8
DAV:  14    -0.361454252545E+03    0.10440E-06   -0.37171E-07 11850   0.563E-03
   1 F= -.36145425E+03 E0= -.36145425E+03  d E =0.000000E+00
  in kB      -5.11482    -5.08667    -5.65304     0.15086    -0.03321    -0.05222
  largest force 9.8 meV/Å
point 9
DAV:  14    -0.361454444069E+03    0.89600E-07   -0.24822E-07 12090   0.492E-03
   1 F= -.36145444E+03 E0= -.36145444E+03  d E =0.000000E+00
  in kB      -4.98698    -4.97183    -5.41746     0.14981    -0.08140    -0.08918
  largest force 5.0 meV/Å
point 10
DAV:  14    -0.361454685941E+03    0.26698E-06   -0.43320E-07 13485   0.655E-03
   1 F= -.36145469E+03 E0= -.36145469E+03  d E =0.000000E+00
  in kB      -4.91579    -4.91734    -5.29620     0.14809    -0.10275    -0.12720
  largest force 4.2 meV/Å
point 11
DAV:  14    -0.361454867718E+03    0.95215E-07   -0.16543E-07 11820   0.461E-03
   1 F= -.36145487E+03 E0= -.36145487E+03  d E =0.000000E+00
  in kB      -4.86128    -4.87011    -5.23496     0.14940    -0.10178    -0.10065
  largest force 8.9 meV/Å
point 12
DAV:  14    -0.361455019879E+03    0.42019E-08   -0.82631E-08 11775   0.332E-03
   1 F= -.36145502E+03 E0= -.36145502E+03  d E =0.000000E+00
  in kB      -4.91690    -4.91216    -5.35876     0.14404    -0.08271    -0.09246
  largest force 6.7 meV/Å
point 13
DAV:  14    -0.361455105409E+03    0.99573E-07   -0.10367E-07 11790   0.466E-03
   1 F= -.36145511E+03 E0= -.36145511E+03  d E =0.000000E+00
  in kB      -4.93816    -4.92514    -5.40481     0.14194    -0.04946    -0.08412
  largest force 5.5 meV/Å
point 14
DAV:  14    -0.361455105443E+03    0.14576E-07   -0.81224E-08 11640   0.315E-03
   1 F= -.36145511E+03 E0= -.36145511E+03  d E =0.000000E+00
  in kB      -4.94447    -4.92859    -5.41036     0.14239    -0.04936    -0.08452
  largest force 5.9 meV/Å
```

The last point's cell, positions and forces are:

```
  volume of cell :      470.15
      direct lattice vectors                 reciprocal lattice vectors
     3.295348200 -0.001898700 -0.003786200     0.303457863  0.000167903 -0.000262737
     0.001881500 -3.401809300 -0.000830900    -0.000155946 -0.293964158  0.011688328
    -0.035389600 -1.667567600-41.940184300    -0.000027392  0.000005809 -0.023843689

 POSITION                                       TOTAL-FORCE (eV/Angst)
 -----------------------------------------------------------------------------------
      2.01646     -2.75396    -15.86716         0.000313      0.000177     -0.000794
      2.08811     -2.75427    -20.53007         0.000251     -0.000105     -0.000323
      0.42266     -1.04200    -17.66487        -0.000190     -0.001418     -0.000505
      1.95177     -3.23956    -15.30773        -0.000352      0.000549      0.000940
      0.18525     -1.51023    -22.86219        -0.001435     -0.001414     -0.003274
      0.41838     -1.05162    -22.32542         0.001428      0.001072      0.002119
      1.91297     -1.26205     -4.66956        -0.000025      0.000059     -0.000204
      1.89611     -1.26168     -2.56145        -0.000182     -0.000048      0.000046
      1.82584     -4.63091    -41.43055        -0.000121     -0.000022     -0.000248
      0.17643     -4.63047    -39.75761        -0.000091      0.000019     -0.000104
      1.82304     -2.92991    -39.69390        -0.000114     -0.000072     -0.000410
      0.17993     -2.93267    -38.16882        -0.000083     -0.000025      0.000071
      0.22263     -2.96216     -2.56742        -0.000055      0.000006      0.000016
      0.29149     -2.96174     -4.54438        -0.000371     -0.000159     -0.000813
      1.85541     -1.26191     -0.64927         0.000023     -0.000068     -0.000405
      0.21436     -2.96175     -0.62657         0.000277      0.000041     -0.000111
      0.37448     -1.52271    -13.56614        -0.000099      0.000880      0.000056
      0.21607     -1.50742    -18.20680         0.000024      0.001044      0.002330
      1.84511     -3.21692    -24.64985         0.000390      0.002851     -0.003267
      2.00563     -2.75500    -25.21024        -0.000881     -0.002946      0.003726
      1.90217     -3.19794    -29.12388        -0.001111      0.002247     -0.003772
      0.27218     -4.46632    -26.92071         0.000822     -0.003119     -0.004916
      1.84324     -3.21082    -19.99670        -0.000678      0.000121      0.000121
      2.07680     -3.16250    -10.76502        -0.000737     -0.000822      0.000722
      0.17865     -4.63439    -36.85708        -0.000040     -0.000198      0.000895
      0.30274     -2.96436     -6.44695        -0.001172     -0.000313     -0.000065
      1.85996     -2.86653    -29.79053         0.000923     -0.002176      0.003995
      0.24571     -1.50467    -27.51912        -0.000468      0.002736      0.004890
      1.91351     -2.78020    -11.38418        -0.000246      0.000699      0.000357
      0.26728     -1.06800    -12.98727         0.000838     -0.000734     -0.001111
      1.95779     -2.96268     -5.56261        -0.000588      0.001102     -0.000076
      1.86024     -2.96238     -1.54085         0.000545     -0.000494     -0.001162
      0.24950     -1.26124     -3.56193         0.000191      0.000198      0.000730
      1.82453     -4.63084    -38.14902        -0.000133      0.000025     -0.000045
      0.17295     -2.92845    -41.09277         0.000241     -0.000152     -0.000068
      0.36804     -1.26221     -7.91228         0.002542     -0.000055      0.001916
      1.82746     -2.94517    -35.07329         0.000681     -0.000358     -0.000656
      0.18873     -1.31760    -32.74079        -0.000317      0.000872     -0.000598
 -----------------------------------------------------------------------------------
    total drift:                               -0.000059      0.000151      0.001505
```

Strain 6 reversed is ε₃ = −2%.

```
point 1
DAV:  48    -0.361410534152E+03    0.10082E-05   -0.43600E-07 11910   0.600E-03
   1 F= -.36141053E+03 E0= -.36141053E+03  d E =0.000000E+00
  in kB       2.56497     3.33005    11.65614     0.37015    -0.46049     0.45056
  largest force 438.1 meV/Å
point 2
DAV:  18    -0.361449479394E+03    0.17549E-05   -0.22475E-06 17895   0.860E-03
   1 F= -.36144948E+03 E0= -.36144948E+03  d E =0.000000E+00
  in kB      -3.20970    -3.74054    -1.99828     0.18960    -0.15034     0.08138
  largest force 70.9 meV/Å
point 3
DAV:  11    -0.361453090880E+03    0.47877E-06   -0.56173E-06 19350   0.231E-02
   1 F= -.36145309E+03 E0= -.36145309E+03  d E =0.000000E+00
  in kB      -4.02229    -4.22719    -3.84797     0.13745     0.10427    -0.17807
  largest force 57.2 meV/Å
point 4
DAV:  10    -0.361454961755E+03   -0.49351E-06   -0.41040E-06 16665   0.125E-02
   1 F= -.36145496E+03 E0= -.36145496E+03  d E =0.000000E+00
  in kB      -4.20782    -4.25994    -3.78217     0.15035    -0.08996    -0.15464
  largest force 19.6 meV/Å
point 5
DAV:  14    -0.361455388142E+03    0.56176E-07   -0.20942E-07 11820   0.451E-03
   1 F= -.36145539E+03 E0= -.36145539E+03  d E =0.000000E+00
  in kB      -4.31891    -4.35547    -3.78989     0.17831    -0.20797    -0.12722
  largest force 12.1 meV/Å
point 6
DAV:  14    -0.361455706410E+03    0.53575E-07   -0.16946E-07 11835   0.477E-03
   1 F= -.36145571E+03 E0= -.36145571E+03  d E =0.000000E+00
  in kB      -4.51882    -4.50453    -4.08808     0.17382    -0.18945    -0.10216
  largest force 8.1 meV/Å
point 7
DAV:  14    -0.361455981912E+03    0.25041E-06   -0.47065E-07 12795   0.665E-03
   1 F= -.36145598E+03 E0= -.36145598E+03  d E =0.000000E+00
  in kB      -4.60187    -4.60983    -4.40065     0.16216    -0.10277    -0.06303
  largest force 5.7 meV/Å
point 8
DAV:  14    -0.361456165410E+03    0.11996E-06   -0.27249E-07 12360   0.496E-03
   1 F= -.36145617E+03 E0= -.36145617E+03  d E =0.000000E+00
  in kB      -4.68351    -4.67694    -4.53875     0.15564    -0.07233    -0.04246
  largest force 7.0 meV/Å
point 9
DAV:  14    -0.361456380304E+03   -0.20296E-07   -0.19495E-07 11805   0.509E-03
   1 F= -.36145638E+03 E0= -.36145638E+03  d E =0.000000E+00
  in kB      -4.69785    -4.68452    -4.56093     0.15429    -0.04326    -0.03544
  largest force 4.8 meV/Å
point 10
DAV:  14    -0.361456516515E+03    0.10303E-06   -0.12631E-07 12690   0.411E-03
   1 F= -.36145652E+03 E0= -.36145652E+03  d E =0.000000E+00
  in kB      -4.69428    -4.66518    -4.55629     0.15630    -0.04891    -0.07818
  largest force 3.9 meV/Å
point 11
DAV:  14    -0.361456516520E+03   -0.42746E-08   -0.52673E-08 11310   0.263E-03
   1 F= -.36145652E+03 E0= -.36145652E+03  d E =0.000000E+00
  in kB      -4.69811    -4.67032    -4.55567     0.15609    -0.04907    -0.07962
  largest force 3.7 meV/Å
```

The last point's cell, positions and forces are:

```
  volume of cell :      451.71
      direct lattice vectors                 reciprocal lattice vectors
     3.295348200 -0.001898700 -0.003637800     0.303457863  0.000167903 -0.000273461
     0.001881500 -3.401809300 -0.000798300    -0.000155945 -0.293964158  0.012165402
    -0.035389600 -1.667567600-40.295471100    -0.000027393  0.000005809 -0.024816901

 POSITION                                       TOTAL-FORCE (eV/Angst)
 -----------------------------------------------------------------------------------
      2.00870     -2.72635    -15.43695        -0.000007     -0.000261      0.000282
      2.07852     -2.74966    -19.74974        -0.001338     -0.000723      0.000982
      0.41653     -1.02577    -17.02101        -0.001167     -0.001167     -0.001583
      1.97718     -3.20702    -14.87029        -0.000052      0.000082     -0.000877
      0.19347     -1.51400    -21.91479         0.001314      0.001331      0.002773
      0.40353     -1.05530    -21.36831        -0.001505     -0.001143     -0.000018
      1.90919     -1.26972     -4.66135        -0.000103     -0.000008     -0.000608
      1.89146     -1.27068     -2.55405         0.000251     -0.000374     -0.000476
      1.82004     -4.64055    -39.77984        -0.000128      0.000110     -0.000586
      0.17047     -4.64023    -38.10802        -0.000232      0.000167     -0.000666
      1.81704     -2.93959    -38.04440        -0.000082     -0.000213     -0.000227
      0.17389     -2.94240    -36.52085        -0.000119      0.000251     -0.000204
      0.21718     -2.97078     -2.56022         0.000239      0.000209     -0.000564
      0.28813     -2.96987     -4.53656        -0.000076     -0.000318     -0.000098
      1.84969     -1.27151     -0.64288        -0.000314      0.000627     -0.000075
      0.20868     -2.97128     -0.62019         0.000182     -0.000424      0.000088
      0.39455     -1.49560    -13.34583        -0.000720      0.000286      0.001337
      0.24151     -1.49613    -17.56990         0.000920      0.000791      0.000158
      1.86041     -3.22011    -23.47789         0.000624      0.000808     -0.000785
      1.98060     -2.75292    -24.04399        -0.000627     -0.000893      0.001179
      1.91017     -3.18150    -27.56567        -0.000994      0.000470     -0.001267
      0.24897     -1.06683    -25.53955         0.000793     -0.000266     -0.000844
      1.85485     -3.20457    -19.20555         0.000886      0.000600     -0.000467
      2.08510     -3.15884    -10.69021        -0.000460     -0.001638      0.002222
      0.17248     -4.64399    -35.20902        -0.000105     -0.000031     -0.000969
      0.30005     -2.97242     -6.43851        -0.000599     -0.000249     -0.000429
      1.85033     -2.85670    -28.23434         0.001054     -0.001020      0.000845
      0.26420     -1.50330    -26.14170        -0.000950     -0.000053      0.000275
      1.92162     -2.77130    -11.30617        -0.000171      0.001904     -0.001743
      0.29507     -1.04685    -12.76090         0.000623     -0.000519     -0.000230
      1.95507     -2.97013     -5.55424         0.000636      0.000285      0.003656
      1.85460     -2.97180     -1.53398         0.001105     -0.000182     -0.001243
      0.24513     -1.26966     -3.55423        -0.000101     -0.000021     -0.000048
      1.81837     -4.64050    -36.50051         0.000450      0.000098      0.000729
      0.16703     -2.93828    -39.44240         0.000344      0.000633     -0.000014
      0.38534     -1.27001     -7.90170         0.000230      0.000359     -0.000029
      1.82167     -2.95331    -33.43143        -0.000087     -0.000499     -0.001439
      0.18094     -1.32399    -31.10253         0.000286      0.000991      0.000963
 -----------------------------------------------------------------------------------
    total drift:                                0.000069     -0.000253     -0.000956
```

### From the stresses to their changes

With a finite basis, VASP's normal stresses carry an offset, which its energies don't, and which falls as one over the volume. It can be read from any strain that changes the volume, provided that both its cells settled and stayed in the same state. Between the two signs, Simpson's rule gives the work per volume as (σ₊ + 4σ₀ + σ₋)·ε/3, and the excess of that over the rise in energy per volume, divided by the change in relative volume, is the offset.

| strain | work (MPa) | rise in energy (MPa) | change in relative volume | offset (GPa) |
| --- | --- | --- | --- | --- |
| 4 | 17.85 | -1.37 | 0.040 | 0.481 |
| 5 | 19.88 | 1.49 | 0.040 | 0.460 |
| 6 | 19.67 | 0.49 | 0.040 | 0.480 |

Their median, 0.480 GPa, times the unstrained volume over the cell's own, is taken off every normal stress from here on. The values span 0.021 GPa. That leaves the unstrained cell with a stress of 0.001 -0.002 0.009 0.006 0.007 -0.015 GPa.

Strain 1. Less the offset, the relaxed stress is -0.002 0.007 0.014 0.066 0.010 -0.014 GPa, and the opposite strain's -0.001 0.007 0.012 -0.071 0.009 -0.012. Half their difference is -0.001 0.000 0.001 0.068 0.000 -0.001 GPa. From the first points, with the atoms clamped, it is 0.012 -0.016 -0.051 1.075 0.033 -0.005 GPa. The atoms relaxed away from where the strain put them. Taking half the difference between the two signs, the root mean square and the largest shift of each element are, in mÅ: H 76.2 and 177.1; Ti 83.9 and 126.5; Y 109.3 and 143.6; Pb 198.0 and 208.3.

Strain 2. Less the offset, the relaxed stress is 0.007 0.001 0.007 0.009 0.075 0.008 GPa, and the opposite strain's 0.016 0.002 0.015 0.003 -0.055 -0.017. Half their difference is -0.004 0.000 -0.004 0.003 0.065 0.012 GPa. From the first points, with the atoms clamped, it is 0.009 -0.020 0.064 0.034 0.895 0.033 GPa. The atoms relaxed away from where the strain put them. Taking half the difference between the two signs, the root mean square and the largest shift of each element are, in mÅ: H 64.9 and 120.5; Ti 72.9 and 80.8; Y 58.1 and 82.1; Pb 161.2 and 215.5.

Strain 3. Less the offset, the relaxed stress is -0.012 0.048 0.015 0.009 0.015 0.277 GPa, and the opposite strain's -0.045 0.042 0.018 0.009 0.009 -0.288. Half their difference is 0.016 0.003 -0.001 0.000 0.003 0.282 GPa. From the first points, with the atoms clamped, it is 0.014 0.042 0.042 -0.005 0.028 0.357 GPa. The atoms relaxed away from where the strain put them. Taking half the difference between the two signs, the root mean square and the largest shift of each element are, in mÅ: H 24.6 and 70.7; Ti 8.8 and 13.5; Y 3.0 and 3.0; Pb 64.9 and 106.8.

Strain 4. Less the offset, the relaxed stress is 1.232 0.036 0.041 0.003 0.000 -0.006 GPa, and the opposite strain's -1.435 -0.050 -0.009 0.007 0.011 -0.014. Half their difference is 1.334 0.043 0.025 -0.002 -0.006 0.004 GPa. From the first points, with the atoms clamped, it is 1.912 0.379 0.710 0.004 0.003 0.007 GPa. The atoms relaxed away from where the strain put them. Taking half the difference between the two signs, the root mean square and the largest shift of each element are, in mÅ: H 68.0 and 118.9; Ti 53.4 and 77.8; Y 41.4 and 50.5; Pb 109.4 and 125.5.

Strain 5. Less the offset, the relaxed stress is 0.011 1.276 0.038 0.004 0.001 -0.011 GPa, and the opposite strain's -0.082 -1.163 -0.006 0.003 0.015 -0.023. Half their difference is 0.046 1.219 0.022 0.000 -0.007 0.006 GPa. From the first points, with the atoms clamped, it is 0.388 1.788 0.786 -0.008 -0.006 0.020 GPa. The atoms relaxed away from where the strain put them. Taking half the difference between the two signs, the root mean square and the largest shift of each element are, in mÅ: H 39.9 and 79.9; Ti 38.4 and 55.1; Y 21.8 and 29.3; Pb 86.0 and 100.3.

Strain 6. Less the offset, the relaxed stress is 0.024 0.023 0.071 0.005 0.008 -0.014 GPa, and the opposite strain's -0.020 -0.022 -0.034 0.005 0.008 -0.016. Half their difference is 0.022 0.023 0.052 0.000 0.000 0.001 GPa. From the first points, with the atoms clamped, it is 0.689 0.782 1.591 -0.038 0.046 0.021 GPa. The atoms relaxed away from where the strain put them. Taking half the difference between the two signs, the root mean square and the largest shift of each element are, in mÅ: H 107.7 and 212.5; Ti 74.8 and 107.0; Y 57.0 and 78.0; Pb 157.7 and 180.8.

### Checks

The energies give a second estimate of each strain's stiffness, ε·Cε/|ε|², which owes nothing to the stresses. It can be much noisier, since the number of plane waves changes in steps with the cell, and so is only a check against gross errors. The sag is the work done on a cell, by the trapezoid rule, less its rise in energy, as a mean over the two signs. It is near zero if the response is linear, and large if the atoms or electrons fell into another state.

| strain | stiffness from the stresses (GPa) | from the energies (GPa) | mean sag (meV/atom) | largest shift of an atom (mÅ) | largest stress that the fit misses (GPa) |
| --- | --- | --- | --- | --- | --- |
| 1 | 2.3 | 2.3 | 0.001 | 272.2 | 0.001 |
| 2 | 2.2 | 1.8 | 0.012 | 289.7 | 0.005 |
| 3 | 9.4 | 9.7 | -0.009 | 129.0 | 0.005 |
| 4 | 66.7 | 66.8 | -0.001 | 169.2 | 0.005 |
| 5 | 61.0 | 60.5 | 0.008 | 125.1 | 0.005 |
| 6 | 2.6 | 2.4 | 0.003 | 217.0 | 0.002 |

To test the strain's size, strain 3 was repeated at half of it.

For ε₆ = 1.5%, the points were:

```
point 1
DAV:  28    -0.361453542771E+03   -0.80991E-06   -0.16699E-05 19695   0.229E-02
   1 F= -.36145354E+03 E0= -.36145354E+03  d E =0.000000E+00
  in kB      -4.72892    -4.86968    -4.89931    -1.76944    -0.02004    -0.21051
  largest force 80.0 meV/Å
point 2
DAV:   9    -0.361454093678E+03    0.58010E-06   -0.44226E-06 15645   0.155E-02
   1 F= -.36145409E+03 E0= -.36145409E+03  d E =0.000000E+00
  in kB      -4.82990    -4.84376    -4.96260    -1.55599    -0.02168    -0.20408
  largest force 6.1 meV/Å
point 3
DAV:   9    -0.361454147676E+03    0.45547E-06   -0.17297E-06 13275   0.155E-02
   1 F= -.36145415E+03 E0= -.36145415E+03  d E =0.000000E+00
  in kB      -4.74435    -4.73755    -4.78115    -1.51781    -0.01044    -0.20093
  largest force 11.7 meV/Å
point 4
DAV:   9    -0.361454250476E+03    0.28097E-06   -0.18056E-06 12420   0.129E-02
   1 F= -.36145425E+03 E0= -.36145425E+03  d E =0.000000E+00
  in kB      -4.77402    -4.77817    -4.87444    -1.48375    -0.04895    -0.22439
  largest force 6.2 meV/Å
point 5
DAV:  14    -0.361454336816E+03   -0.15638E-07   -0.22263E-07 11850   0.487E-03
   1 F= -.36145434E+03 E0= -.36145434E+03  d E =0.000000E+00
  in kB      -4.81322    -4.87705    -4.95776    -1.43370    -0.05159    -0.15182
  largest force 8.4 meV/Å
point 6
DAV:  14    -0.361454347325E+03   -0.28791E-07   -0.16717E-07 11610   0.525E-03
   1 F= -.36145435E+03 E0= -.36145435E+03  d E =0.000000E+00
  in kB      -4.82326    -4.91428    -4.96218    -1.40824    -0.05944    -0.09414
  largest force 6.8 meV/Å
point 7
DAV:  14    -0.361454365738E+03   -0.76761E-08   -0.92234E-08 11325   0.306E-03
   1 F= -.36145437E+03 E0= -.36145437E+03  d E =0.000000E+00
  in kB      -4.83650    -4.90443    -4.96612    -1.43168    -0.06171    -0.11815
  largest force 3.1 meV/Å
point 8
DAV:  14    -0.361454385321E+03    0.20369E-07   -0.10984E-07 11310   0.437E-03
   1 F= -.36145439E+03 E0= -.36145439E+03  d E =0.000000E+00
  in kB      -4.85959    -4.92543    -4.99752    -1.43300    -0.07263    -0.10334
  largest force 3.0 meV/Å
point 9
DAV:  14    -0.361454385289E+03    0.17280E-09   -0.49086E-08 10680   0.250E-03
   1 F= -.36145439E+03 E0= -.36145439E+03  d E =0.000000E+00
  in kB      -4.85766    -4.92397    -5.00343    -1.43289    -0.07304    -0.10318
  largest force 2.0 meV/Å
```

For ε₆ = −1.5%, the points were:

```
point 1
DAV:  29    -0.361452611738E+03    0.16472E-05   -0.45423E-06 19035   0.114E-02
   1 F= -.36145261E+03 E0= -.36145261E+03  d E =0.000000E+00
  in kB      -4.66739    -4.63485    -4.66113     1.96911    -0.08345     0.07208
  largest force 79.4 meV/Å
point 2
DAV:   9    -0.361453135577E+03   -0.23925E-06   -0.38744E-06 15165   0.142E-02
   1 F= -.36145314E+03 E0= -.36145314E+03  d E =0.000000E+00
  in kB      -4.76854    -4.86906    -4.95222     1.76791    -0.12066     0.05790
  largest force 6.2 meV/Å
point 3
DAV:   9    -0.361453168294E+03    0.12309E-05   -0.39832E-06 12105   0.164E-02
   1 F= -.36145317E+03 E0= -.36145317E+03  d E =0.000000E+00
  in kB      -4.67317    -4.79775    -4.80785     1.73463    -0.18130     0.08131
  largest force 10.7 meV/Å
point 4
DAV:   8    -0.361453265937E+03    0.10482E-06   -0.42075E-06 11985   0.161E-02
   1 F= -.36145327E+03 E0= -.36145327E+03  d E =0.000000E+00
  in kB      -4.71157    -4.85122    -4.85239     1.70904    -0.17166     0.06184
  largest force 8.6 meV/Å
point 5
DAV:  14    -0.361450275932E+03    0.86795E-07   -0.55420E-07 11865   0.748E-03
   1 F= -.36145028E+03 E0= -.36145028E+03  d E =0.000000E+00
  in kB      -4.56652    -5.27030    -5.33613     1.27514    -0.15032    -0.42316
  largest force 145.5 meV/Å
point 6
DAV:  14    -0.361453339728E+03   -0.90567E-07   -0.29647E-07 11850   0.709E-03
   1 F= -.36145334E+03 E0= -.36145334E+03  d E =0.000000E+00
  in kB      -4.72919    -4.84762    -4.76854     1.66137    -0.13550    -0.03314
  largest force 18.2 meV/Å
point 7
DAV:  14    -0.361453279953E+03    0.73578E-08   -0.14992E-07 11775   0.395E-03
   1 F= -.36145328E+03 E0= -.36145328E+03  d E =0.000000E+00
  in kB      -4.73884    -4.91118    -4.86953     1.58961    -0.07650    -0.19114
  largest force 8.9 meV/Å
point 8
DAV:  14    -0.361453372667E+03   -0.34057E-07   -0.11921E-07 11475   0.380E-03
   1 F= -.36145337E+03 E0= -.36145337E+03  d E =0.000000E+00
  in kB      -4.75054    -4.91566    -4.91502     1.62663    -0.11156    -0.10754
  largest force 5.8 meV/Å
point 9
DAV:  14    -0.361453378303E+03   -0.21682E-08   -0.11511E-07 11820   0.365E-03
   1 F= -.36145338E+03 E0= -.36145338E+03  d E =0.000000E+00
  in kB      -4.76044    -4.88775    -4.92803     1.68573    -0.14205     0.00926
  largest force 7.0 meV/Å
point 10
DAV:  14    -0.361453416127E+03    0.59827E-08   -0.10786E-07 11310   0.404E-03
   1 F= -.36145342E+03 E0= -.36145342E+03  d E =0.000000E+00
  in kB      -4.76674    -4.91345    -4.96634     1.66876    -0.12410    -0.02188
  largest force 7.2 meV/Å
point 11
DAV:  14    -0.361453439581E+03    0.77016E-08   -0.17760E-07 11250   0.485E-03
   1 F= -.36145344E+03 E0= -.36145344E+03  d E =0.000000E+00
  in kB      -4.75983    -4.91774    -4.97023     1.66176    -0.11914    -0.00039
  largest force 9.4 meV/Å
point 12
DAV:  14    -0.361453486207E+03   -0.62118E-08   -0.16596E-07 11775   0.536E-03
   1 F= -.36145349E+03 E0= -.36145349E+03  d E =0.000000E+00
  in kB      -4.77575    -4.99310    -5.08108     1.63584    -0.09369    -0.01809
  largest force 25.3 meV/Å
point 13
DAV:  14    -0.361453518936E+03    0.27185E-07   -0.77085E-08 11520   0.331E-03
   1 F= -.36145352E+03 E0= -.36145352E+03  d E =0.000000E+00
  in kB      -4.78303    -4.95432    -5.05634     1.65469    -0.09024    -0.01103
  largest force 11.3 meV/Å
point 14
DAV:  14    -0.361453573664E+03    0.22157E-07   -0.16416E-07 11850   0.485E-03
   1 F= -.36145357E+03 E0= -.36145357E+03  d E =0.000000E+00
  in kB      -4.80172    -4.96032    -5.09591     1.66150    -0.06527    -0.00224
  largest force 11.9 meV/Å
point 15
DAV:  14    -0.361453620025E+03    0.13084E-07   -0.17512E-07 11715   0.548E-03
   1 F= -.36145362E+03 E0= -.36145362E+03  d E =0.000000E+00
  in kB      -4.79644    -4.91401    -4.99934     1.66356    -0.08741    -0.02827
  largest force 5.1 meV/Å
point 16
DAV:  14    -0.361453619876E+03    0.16707E-07   -0.42552E-08 11235   0.208E-03
   1 F= -.36145362E+03 E0= -.36145362E+03  d E =0.000000E+00
  in kB      -4.79509    -4.91174    -4.98909     1.66381    -0.08782    -0.02837
  largest force 5.0 meV/Å
```

Less the offset, the relaxed stress is 0.006 0.013 0.021 0.007 0.010 0.143 GPa, and the opposite strain's 0.000 0.012 0.019 0.009 0.003 -0.166. Half their difference is 0.003 0.001 0.001 -0.001 0.004 0.155 GPa. Doubled, that is 0.006 0.001 0.001 -0.001 0.007 0.310 GPa, against the whole strain's 0.016 0.003 -0.001 0.000 0.003 0.282. The difference has a part of 0.0030 GPa that is common to the three normal stresses, and at most 0.0275 GPa besides. The first is read as noise in the pressure, which any strain would have, and over a normal strain of 2% it is 0.15 GPa in a constant. The second holds noise as well as any curvature, and over the whole strain's smallest component, 3%, it is 0.92 GPa.

### The tensor

A least-squares fit of a tensor with the crystal's symmetry to all these stresses has 15 to spare. It leaves at most 0.24 GPa unexplained in a constant, and a standard deviation of 0.13 GPa. With the atoms relaxed it is, in GPa:

```
    66.7      2.2      1.2      0.0     -0.2      0.4
     2.2     61.0      1.1      0.0     -0.1      0.2
     1.2      1.1      2.6      0.0     -0.1      0.0
     0.0      0.0      0.0      2.3      0.1      0.0
    -0.2     -0.1     -0.1      0.1      2.2      0.3
     0.4      0.2      0.0      0.0      0.3      9.4
```

With the atoms clamped it is:

```
    95.6     19.2     35.0      0.3      0.3      0.4
    19.2     89.4     39.2     -0.5     -0.6      1.3
    35.0     39.2     79.5     -1.8      2.2      1.3
     0.3     -0.5     -1.8     35.8      1.1     -0.2
     0.3     -0.6      2.2      1.1     29.8      1.0
     0.4      1.3      1.3     -0.2      1.0     11.9
```

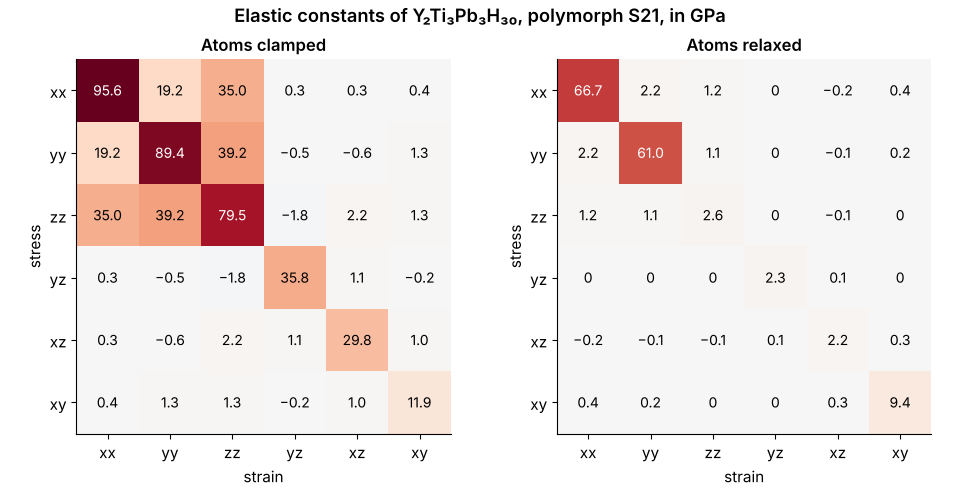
The elastic constants of polymorph S21 in GPa, with the atoms carried along by the strain (left) and after they relax (right). The atoms' own relaxation lowers the six diagonal constants by 21 to 97%.

The error bar of a constant is taken as the root of the summed squares of the fit's scatter and the change with the size of the strain, which is √(0.13² + 0.92²) = 0.93 GPa. A constant with an index of 1, 2 or 3 also has the noise in the pressure, which makes √(0.93² + 0.15²) = 0.94 GPa. It covers those alone, as far as the runs here test them. It leaves out the k-mesh, which wasn't tested, the cutoff, the Fourier grids, the limit on forces, the stress left in the unstrained cell, the functional's error and the effect of temperature.

A crystal is mechanically stable if every strain costs energy, which needs all six eigenvalues to be positive in Kelvin's form, where each shear's row and column is multiplied by √2. They are 2.6, 4.3, 4.6, 18.8, 60.2 and 67.5 GPa. Its mechanical stability is undecided. The tensor's least eigenvalue is 2.6 GPa, for a strain in the proportions ε₃ = 1, ε₅ = 0.09, and 715 of 1,000 tensors drawn at random, with the error bars as standard deviations, are stable, where 84% would count as stable. No moduli are given. This tests uniform strains only. The atoms relax within each strained cell's own size and symmetry, so an unstable vibration need not show.

In 2 of the 15 cells the relaxation stopped above the limit on forces, at up to 8 meV/Å.

### How far to trust it

These are the constants of a perfect crystal at 0 K without vibrations. Warming usually softens a crystal, and pores soften a polycrystal much more. No error bar here covers the functional's own error.

## Compression and biaxial strain of Y2Ti3Pb3H30, polymorph S21

The elastic constants hold for small strains. These calculations go further, to see how the crystal stiffens under pressure, which of its bonds give way, and what it would cost to hold it to a substrate.

### The set-up

The settings and the unstrained structure are those of the elastic constants: VASP with plane waves up to 600 eV and r²SCAN+rVV10, in a cell of 38 atoms with a 13×12×1 k-mesh. In this calculation the cell at rest has no gap, so every cell's levels are filled by linear tetrahedra, whether or not its distortion opens one. There is no spin polarisation or spin–orbit coupling. Normal stresses first have the finite basis's offset taken off, which the strained cells put at 0.480 GPa, with tension positive, times the unstrained volume over the cell's own. The unstrained cell keeps a stress of 0.001 -0.002 0.009 0.006 0.007 -0.015 GPa, with tension positive and in the order xx, yy, zz, yz, xz, xy. All pressures, stresses and energies here are counted from the unstrained cell's. A relaxation starts from a guess in the open learned potential PET-OMat, as far as that stays near the start, and DFT takes it to forces under 10 meV/Å, or 20 after eight points. One that doesn't get there may end by repeating its best geometry. For each point the listings have VASP's last cycle, its energy in eV and its stress, and then the largest force. The stress is in kbar, in the order xx, yy, zz, xy, yz, zx, and is positive in compression, so a tenth of the mean of the first three is a pressure in GPa. The unstrained cell's last point was:

```
DAV:  14    -0.361457207168E+03    0.93478E-08   -0.48942E-08 11625   0.203E-03
   1 F= -.36145721E+03 E0= -.36145721E+03  d E =0.000000E+00
  in kB      -4.80240    -4.77297    -4.88649     0.15177    -0.05777    -0.06789
```

The last point's cell, and its atoms' positions in Å and forces in eV/Å, follow. The atoms are in the order 30 H, 3 Ti, 2 Y and 3 Pb.

(This output is printed above, under “Elastic constants of Y2Ti3Pb3H30, polymorph S21”.)

### Under pressure

At each pressure the cell and the atoms relax to the least enthalpy, E + PV. The cell keeps its atoms and whatever symmetry it has, so a transition that needs a larger or less symmetric one would not show. Space groups are those found within 0.01 Å.

At a target of 2.00 GPa the points were:

```
point 1
DAV:  27    -0.361306443338E+03    0.84804E-06   -0.28499E-06 16710   0.958E-03
   1 F= -.36130644E+03 E0= -.36130644E+03  d E =0.000000E+00
  in kB      14.25451    13.78570    11.29549     0.09934     0.57636    -0.23605
  largest force 287.7 meV/Å
point 2
DAV:  21    -0.361302529951E+03   -0.13613E-06   -0.10111E-05 19950   0.841E-03
   1 F= -.36130253E+03 E0= -.36130253E+03  d E =0.000000E+00
  in kB      14.69880    14.59677    12.65676     0.16892     0.27738    -0.10671
  largest force 78.9 meV/Å
point 3
DAV:  21    -0.361285792607E+03   -0.28493E-06   -0.36872E-06 19995   0.708E-03
   1 F= -.36128579E+03 E0= -.36128579E+03  d E =0.000000E+00
  in kB      15.39514    15.53631    12.90957     0.14037    -0.12579    -0.16637
  largest force 115.9 meV/Å
point 4
DAV:  21    -0.361274589190E+03   -0.20537E-06   -0.28515E-06 19665   0.755E-03
   1 F= -.36127459E+03 E0= -.36127459E+03  d E =0.000000E+00
  in kB      15.24988    15.19481    12.56129     0.31815     0.34223    -0.21863
  largest force 290.0 meV/Å
point 5
DAV:  20    -0.361263350005E+03   -0.65414E-06   -0.12212E-05 19860   0.104E-02
   1 F= -.36126335E+03 E0= -.36126335E+03  d E =0.000000E+00
  in kB      14.78476    15.21829    13.91733     0.13279    -0.29796     0.17278
  largest force 329.0 meV/Å
point 6
DAV:  20    -0.361251098300E+03   -0.65055E-06   -0.14028E-05 16770   0.104E-02
   1 F= -.36125110E+03 E0= -.36125110E+03  d E =0.000000E+00
  in kB      14.79896    15.19210    13.49356     0.11421    -0.16921    -0.03279
  largest force 128.0 meV/Å
point 7
DAV:  20    -0.361235428057E+03    0.98628E-06   -0.64018E-06 17910   0.113E-02
   1 F= -.36123543E+03 E0= -.36123543E+03  d E =0.000000E+00
  in kB      14.78373    14.81857    13.42800     0.17620     0.05756    -0.14622
  largest force 309.2 meV/Å
point 8
DAV:  19    -0.361221487882E+03    0.10236E-05   -0.10765E-05 20655   0.132E-02
   1 F= -.36122149E+03 E0= -.36122149E+03  d E =0.000000E+00
  in kB      14.60403    14.73877    13.80728     0.17268    -0.24000    -0.04419
  largest force 113.4 meV/Å
point 9
DAV:  19    -0.361208580511E+03    0.84051E-06   -0.79281E-06 20865   0.124E-02
   1 F= -.36120858E+03 E0= -.36120858E+03  d E =0.000000E+00
  in kB      14.41092    14.23786    12.82632     0.13427     0.30185    -0.05976
  largest force 290.7 meV/Å
point 10
DAV:  19    -0.361193160507E+03    0.26821E-06   -0.83886E-06 20580   0.112E-02
   1 F= -.36119316E+03 E0= -.36119316E+03  d E =0.000000E+00
  in kB      14.48644    14.39614    14.28830     0.11058    -0.26310    -0.29077
  largest force 136.1 meV/Å
point 11
DAV:  18    -0.361184013726E+03    0.15548E-05   -0.17287E-05 20100   0.152E-02
   1 F= -.36118401E+03 E0= -.36118401E+03  d E =0.000000E+00
  in kB      14.45228    14.26177    14.23070    -0.05071    -0.60683    -0.09446
  largest force 205.3 meV/Å
point 12
DAV:  18    -0.361176837796E+03    0.57186E-06   -0.70548E-06 20055   0.106E-02
   1 F= -.36117684E+03 E0= -.36117684E+03  d E =0.000000E+00
  in kB      14.31690    14.09166    13.35018     0.19302     0.11752    -0.09509
  largest force 160.0 meV/Å
point 13
DAV:  17    -0.361164592587E+03    0.15304E-05   -0.15190E-05 18885   0.163E-02
   1 F= -.36116459E+03 E0= -.36116459E+03  d E =0.000000E+00
  in kB      14.38566    13.76781    13.47813     0.20730     1.01730     0.03399
  largest force 297.7 meV/Å
point 14
DAV:  17    -0.361147143617E+03    0.18948E-05   -0.14084E-05 18750   0.167E-02
   1 F= -.36114714E+03 E0= -.36114714E+03  d E =0.000000E+00
  in kB      14.50699    14.74882    15.19784     0.05782    -2.01064    -0.21998
  largest force 290.4 meV/Å
point 15
DAV:  30    -0.361147143595E+03   -0.10798E-05   -0.64893E-06 19995   0.110E-02
   1 F= -.36114714E+03 E0= -.36114714E+03  d E =0.000000E+00
  in kB      14.50787    14.76275    15.21752     0.05958    -2.00652    -0.22061
  largest force 290.3 meV/Å
point 16
DAV:  11    -0.361146840504E+03   -0.15308E-06   -0.41410E-06 17055   0.148E-02
   1 F= -.36114684E+03 E0= -.36114684E+03  d E =0.000000E+00
  in kB      14.53271    13.57244    13.04767     0.14918     0.18012    -0.05750
  largest force 202.9 meV/Å
point 17
DAV:  17    -0.361132766837E+03   -0.28435E-06   -0.58067E-06 19605   0.870E-03
   1 F= -.36113277E+03 E0= -.36113277E+03  d E =0.000000E+00
  in kB      13.88903    13.78695    13.08984     0.14839     1.08411    -0.04202
  largest force 237.2 meV/Å
point 18
DAV:  12    -0.361126843356E+03    0.15777E-05   -0.12729E-06 15345   0.109E-02
   1 F= -.36112684E+03 E0= -.36112684E+03  d E =0.000000E+00
  in kB      14.14246    14.12130    13.61361     0.14943     0.00007    -0.00912
  largest force 221.4 meV/Å
point 19
DAV:  16    -0.361103608444E+03    0.64687E-06   -0.60664E-06 19605   0.122E-02
   1 F= -.36110361E+03 E0= -.36110361E+03  d E =0.000000E+00
  in kB      14.95890    15.12210    16.06851     0.12948    -1.10086     0.05119
  largest force 329.1 meV/Å
point 20
DAV:  16    -0.361126057732E+03   -0.11350E-06   -0.67977E-06 18285   0.974E-03
   1 F= -.36112606E+03 E0= -.36112606E+03  d E =0.000000E+00
  in kB      14.31681    14.80072    14.42181     0.13491    -0.17870    -0.11934
  largest force 93.7 meV/Å
point 21
DAV:  10    -0.361120646007E+03    0.98044E-06   -0.11322E-05 20220   0.189E-02
   1 F= -.36112065E+03 E0= -.36112065E+03  d E =0.000000E+00
  in kB      14.37930    13.58913    13.69860     0.14852    -0.47220    -0.07131
  largest force 265.2 meV/Å
point 22
DAV:  10    -0.361126325486E+03    0.82964E-06   -0.67897E-06 18165   0.160E-02
   1 F= -.36112633E+03 E0= -.36112633E+03  d E =0.000000E+00
  in kB      14.35884    14.41889    14.25184     0.11111     0.04799    -0.07317
  largest force 21.7 meV/Å
point 23
DAV:   8    -0.361126248307E+03    0.64761E-06   -0.14749E-05 16830   0.157E-02
   1 F= -.36112625E+03 E0= -.36112625E+03  d E =0.000000E+00
  in kB      14.23189    14.11823    13.91505     0.13001    -0.02100    -0.07290
  largest force 31.4 meV/Å
point 24
DAV:  10    -0.361123742050E+03   -0.20836E-06   -0.15956E-06 12570   0.148E-02
   1 F= -.36112374E+03 E0= -.36112374E+03  d E =0.000000E+00
  in kB      14.29890    14.02700    13.86777     0.12483     0.03051    -0.06159
  largest force 55.0 meV/Å
point 25
DAV:   8    -0.361123855697E+03    0.27829E-06   -0.94162E-06 13620   0.141E-02
   1 F= -.36112386E+03 E0= -.36112386E+03  d E =0.000000E+00
  in kB      14.43265    13.91028    13.99668     0.16376    -0.00436    -0.01535
  largest force 93.4 meV/Å
point 26
DAV:  10    -0.361120422086E+03    0.12942E-05   -0.48488E-06 13320   0.166E-02
   1 F= -.36112042E+03 E0= -.36112042E+03  d E =0.000000E+00
  in kB      14.27897    14.20700    14.12996     0.16808    -0.11892    -0.06199
  largest force 54.5 meV/Å
point 27
DAV:   8    -0.361121145918E+03   -0.14230E-06   -0.58467E-06 14985   0.144E-02
   1 F= -.36112115E+03 E0= -.36112115E+03  d E =0.000000E+00
  in kB      14.23910    14.32377    14.23718     0.14459    -0.03304    -0.06717
  largest force 15.9 meV/Å
```

The last point's cell, positions and forces are:

```
  volume of cell :      366.04
      direct lattice vectors                 reciprocal lattice vectors
     3.268414675  0.000487385 -0.009459092     0.305959883 -0.000052785  0.000396053
    -0.000580017 -3.363616639 -0.000222049     0.000086356 -0.297300014  0.014520312
     0.042819224 -1.626164284-33.295589547    -0.000086922  0.000001998 -0.030034217

 POSITION                                       TOTAL-FORCE (eV/Angst)
 -----------------------------------------------------------------------------------
      1.97480     -2.64689    -13.44789        -0.000035      0.000971     -0.000502
      1.98296     -2.64686    -16.26407        -0.002434     -0.010851      0.011376
      0.33034     -0.95787    -14.36511         0.000395     -0.006311     -0.005267
      1.97929     -3.20443    -12.95721         0.000267     -0.001315      0.001690
      0.33618     -1.53176    -17.66628         0.000059     -0.004416     -0.003089
      0.30685     -0.96302    -17.18994         0.000146      0.004243      0.003626
      1.90125     -1.26150     -4.65109        -0.000407      0.000003     -0.001377
      1.88578     -1.26348     -2.55292        -0.000113     -0.000003      0.000366
      1.89090     -4.57224    -32.77425         0.000287     -0.000241      0.000323
      0.25768     -4.57277    -31.10671         0.000137      0.000170      0.000175
      1.89216     -2.89053    -31.04719         0.000232      0.000217      0.000041
      0.26535     -2.89266    -29.52839         0.000049      0.000003      0.000723
      0.21935     -2.94537     -2.55637        -0.000353      0.000020     -0.000292
      0.29846     -2.94438     -4.53101        -0.000178      0.000056     -0.000706
      1.84170     -1.26408     -0.64378        -0.000306      0.000027      0.000004
      0.21336     -2.94614     -0.61877         0.000149     -0.000047      0.000802
      0.33831     -1.48971    -12.03491        -0.000108     -0.003563     -0.003563
      0.34464     -1.52509    -14.84454        -0.000427      0.006393      0.006006
      1.92792     -3.21104    -18.59450         0.001194     -0.000312     -0.000297
      1.96591     -2.64812    -19.07766        -0.000904      0.000991      0.002169
      1.92538     -3.14914    -21.25383         0.000134     -0.001787      0.002348
      0.29941     -1.01502    -19.99907         0.000021      0.000935      0.001738
      1.94537     -3.20786    -15.77835         0.002125      0.010755     -0.010955
      2.02559     -3.16018    -10.17271         0.000888     -0.003492      0.001812
      0.26487     -4.57522    -28.20853         0.000177      0.000725      0.000556
      0.30853     -2.95116     -6.42534        -0.001482      0.000072      0.000264
      1.93391     -2.76368    -21.89192        -0.000161      0.001280     -0.002550
      0.30596     -1.49649    -20.56493         0.000175     -0.000895     -0.001448
      1.94103     -2.66546    -10.72414         0.000137      0.003443     -0.001495
      0.35460     -0.99360    -11.48205        -0.000440      0.003540      0.005350
      1.95230     -2.94242     -5.55182         0.000360      0.000473     -0.000849
      1.84447     -2.94568     -1.53653         0.000395      0.000507     -0.003483
      0.25135     -1.26349     -3.54779         0.000920      0.000250     -0.004946
      1.89499     -4.57155    -29.51510         0.000315     -0.001417      0.001741
      0.25315     -2.89055    -32.44208        -0.000098      0.000406     -0.000404
      0.39780     -1.26440     -7.88280        -0.002709     -0.001934     -0.000848
      1.90495     -2.89237    -26.51471         0.000902      0.000725     -0.001366
      0.28047     -1.23621    -24.17904         0.000691      0.000376      0.002327
 -----------------------------------------------------------------------------------
    total drift:                               -0.004490     -0.000561     -0.004981
```

Together, the points are:

| pressure (GPa) | volume (Å³/atom) | energy (meV/atom) | a, b, c (Å) | space group | Pb–H (Å) | Ti–H (Å) | Y–H (Å) |
| --- | --- | --- | --- | --- | --- | --- | --- |
| 0.000 | 12.130 | 0.00 | 3.2954, 3.4018, 41.1516 | P1 | 2.2456 | 1.9417 | 2.2739 |
| 2.033 | 9.633 | 8.84 | 3.2684, 3.3636, 33.3353 | P1 | 2.2273 | 1.9281 | 2.2566 |

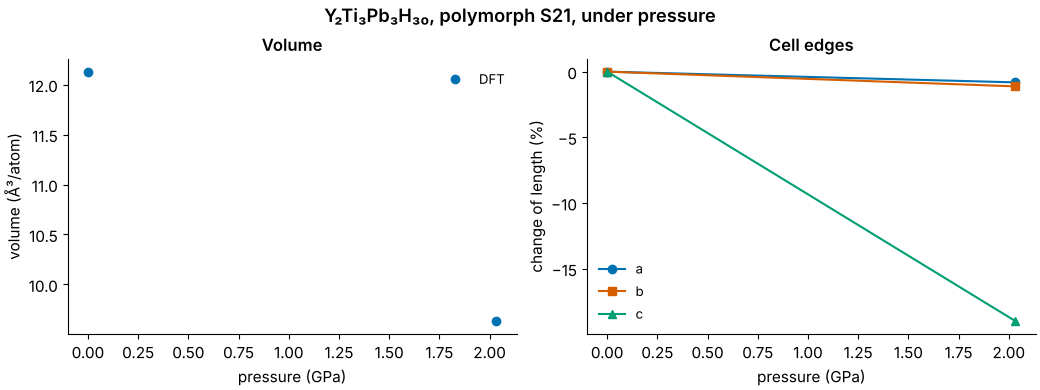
The volume of polymorph S21 against pressure (left), and the change in its cell's edges (right). That is the conventional P1 cell of these runs, whose a, b and c at rest are 3.30, 3.40 and 41.15 Å. At 2.03 GPa the volume is 20.6% smaller than at rest.

### As a strained film

The (0 0 1) planes are the lattice's most widely spaced, with the normal (0.00, 0.00, 1.00), and are the one orientation tried for a film. That plane is stretched or squeezed equally in all directions, as a substrate would hold it, with a positive misfit for a stretch, while the atoms, the thickness and the tilt of the cell's third axis relax. The cell is bulk crystal, with no surface or interface.

At a misfit of -2.0% the points were:

```
point 1
DAV:  39    -0.361323107861E+03    0.43080E-06   -0.29450E-06 18600   0.891E-03
   1 F= -.36132311E+03 E0= -.36132311E+03  d E =0.000000E+00
  in kB      20.23904    18.45307    11.47770     0.51166    -0.03008    -0.18209
  largest force 256.8 meV/Å
point 2
DAV:  23    -0.361375447686E+03   -0.66962E-06   -0.58245E-06 19470   0.710E-03
   1 F= -.36137545E+03 E0= -.36137545E+03  d E =0.000000E+00
  in kB      11.93808     9.37674    -1.90266     0.25457     0.00242    -0.26562
  largest force 71.6 meV/Å
point 3
DAV:  21    -0.361377516235E+03   -0.89878E-07   -0.63541E-06 17505   0.731E-03
   1 F= -.36137752E+03 E0= -.36137752E+03  d E =0.000000E+00
  in kB       9.59190     7.96868    -5.62811     0.21438     0.05726    -0.27045
  largest force 86.6 meV/Å
point 4
DAV:  11    -0.361378911796E+03    0.12113E-05   -0.20059E-06 13155   0.119E-02
   1 F= -.36137891E+03 E0= -.36137891E+03  d E =0.000000E+00
  in kB       9.59657     7.76824    -5.40235     0.23139    -0.08873    -0.18723
  largest force 28.0 meV/Å
point 5
DAV:  11    -0.361379397894E+03    0.37249E-06   -0.13821E-06 12645   0.153E-02
   1 F= -.36137940E+03 E0= -.36137940E+03  d E =0.000000E+00
  in kB       9.87844     7.96893    -4.98215     0.24306    -0.07019    -0.13733
  largest force 11.7 meV/Å
point 6
DAV:   9    -0.361379478511E+03    0.50395E-06   -0.61142E-06 16500   0.159E-02
   1 F= -.36137948E+03 E0= -.36137948E+03  d E =0.000000E+00
  in kB       9.94966     8.02867    -4.92486     0.23969     0.00590    -0.14025
  largest force 7.3 meV/Å
```

The last point's cell, positions and forces are:

```
  volume of cell :      449.93
      direct lattice vectors                 reciprocal lattice vectors
     3.229436587 -0.001859722 -0.007733474     0.309651899  0.000171256  0.000110232
     0.001844024 -3.333773126 -0.000688130    -0.000144680 -0.299962922  0.011717104
     0.015780124 -1.632471201-41.791771185    -0.000057298  0.000004907 -0.023928369

 POSITION                                       TOTAL-FORCE (eV/Angst)
 -----------------------------------------------------------------------------------
      2.00208     -2.67533    -15.91691         0.000043     -0.000243      0.000309
      2.08297     -2.69051    -20.47027         0.000176     -0.000001      0.000593
      0.44844     -1.00764    -17.62926         0.000236      0.000265     -0.000057
      1.96925     -3.15264    -15.34755        -0.000518     -0.000235     -0.000680
      0.21612     -1.46962    -22.75154        -0.000501     -0.000935      0.000686
      0.44522     -1.02358    -22.20235         0.000205      0.000125      0.000045
      1.86799     -1.24463     -4.75660        -0.001024      0.000391     -0.001796
      1.84854     -1.24736     -2.61498        -0.000917     -0.000564     -0.001494
      1.82045     -4.54850    -41.24888         0.000255     -0.000152      0.000343
      0.20408     -4.54843    -39.55407         0.000160     -0.000267      0.000208
      1.81762     -2.88238    -39.48769         0.000180     -0.000420     -0.000183
      0.21029     -2.88401    -37.91395         0.000647     -0.000436     -0.000088
      0.20027     -2.91274     -2.62112        -0.000770     -0.000345     -0.001348
      0.28509     -2.91162     -4.63462        -0.002004     -0.000323     -0.000192
      1.79758     -1.24855     -0.66470        -0.000369     -0.000082      0.000196
      0.19124     -2.91472     -0.63904        -0.000268     -0.000305      0.000130
      0.41489     -1.47513    -13.68686        -0.000113     -0.000594      0.000167
      0.25978     -1.46809    -18.18191        -0.000727     -0.000746      0.000200
      1.85001     -3.14831    -24.45518        -0.000439     -0.000380     -0.000444
      1.98038     -2.68586    -25.02282         0.000227     -0.000305      0.000755
      1.91767     -3.11887    -28.80569        -0.000669     -0.000385      0.000398
      0.27394     -4.36866    -26.65801         0.000911     -0.000869     -0.001084
      1.84342     -3.13589    -19.92503        -0.000583     -0.000614     -0.000068
      2.06263     -3.09893    -10.92473         0.000408     -0.001294     -0.000718
      0.20978     -4.55184    -36.58642         0.000446     -0.000602     -0.002238
      0.29986     -2.90914     -6.57263        -0.002280     -0.001361     -0.002916
      1.84288     -2.80800    -29.47944         0.000723      0.000244     -0.000480
      0.30679     -1.47163    -27.25849        -0.001071      0.000285      0.000980
      1.89148     -2.71835    -11.54300        -0.000392      0.000561      0.000086
      0.29639     -1.03327    -13.10027         0.000026      0.000258     -0.000591
      1.92353     -2.91065     -5.69050         0.002507      0.006743     -0.001465
      1.80356     -2.91515     -1.57974         0.001610      0.002102      0.002275
      0.23703     -1.24534     -3.63267         0.002023      0.004650      0.000130
      1.82092     -4.54980    -37.93262        -0.000179      0.000083      0.003062
      0.19847     -2.88084    -40.92257         0.000075      0.000004     -0.000841
      0.41071     -1.24033     -8.09276         0.003685     -0.003877      0.003040
      1.83096     -2.88673    -34.80516        -0.000934     -0.002084     -0.003703
      0.22685     -1.27555    -32.37447        -0.000786      0.001709      0.006785
 -----------------------------------------------------------------------------------
    total drift:                                0.002042      0.007996      0.000839
```

At a misfit of +2.0% the points were:

```
point 1
DAV:  29    -0.361334933304E+03   -0.11380E-05   -0.11237E-05 19785   0.112E-02
   1 F= -.36133493E+03 E0= -.36133493E+03  d E =0.000000E+00
  in kB     -25.35505   -24.52962   -18.30778    -0.16268    -0.00516     0.08524
  largest force 247.6 meV/Å
point 2
DAV:  22    -0.361382627507E+03   -0.95089E-06   -0.13750E-05 19785   0.959E-03
   1 F= -.36138263E+03 E0= -.36138263E+03  d E =0.000000E+00
  in kB     -18.63355   -17.65155    -6.61403     0.13114    -0.17268     0.25867
  largest force 71.7 meV/Å
point 3
DAV:  21    -0.361384825309E+03    0.18782E-05   -0.75275E-06 17835   0.108E-02
   1 F= -.36138483E+03 E0= -.36138483E+03  d E =0.000000E+00
  in kB     -16.78925   -16.21168    -3.80370     0.14709    -0.15555    -0.09425
  largest force 121.1 meV/Å
point 4
DAV:  10    -0.361386923473E+03   -0.17713E-05   -0.95659E-06 23640   0.166E-02
   1 F= -.36138692E+03 E0= -.36138692E+03  d E =0.000000E+00
  in kB     -16.96952   -16.60297    -4.31443     0.11007     0.01092     0.01637
  largest force 33.3 meV/Å
point 5
DAV:   9    -0.361387204162E+03    0.80334E-06   -0.98478E-06 22530   0.188E-02
   1 F= -.36138720E+03 E0= -.36138720E+03  d E =0.000000E+00
  in kB     -17.45515   -16.94596    -5.07867     0.08764    -0.06984    -0.02258
  largest force 34.7 meV/Å
point 6
DAV:   9    -0.361387420166E+03    0.69977E-07   -0.72010E-06 22995   0.211E-02
   1 F= -.36138742E+03 E0= -.36138742E+03  d E =0.000000E+00
  in kB     -17.43244   -16.84856    -5.01277     0.09939    -0.15577    -0.08298
  largest force 42.9 meV/Å
point 7
DAV:  10    -0.361387684807E+03    0.21322E-06   -0.11154E-06 12915   0.122E-02
   1 F= -.36138768E+03 E0= -.36138768E+03  d E =0.000000E+00
  in kB     -17.23174   -16.77138    -4.76564     0.10851     0.01157    -0.05788
  largest force 26.8 meV/Å
point 8
DAV:   9    -0.361387738173E+03   -0.58660E-06   -0.50098E-06 13035   0.178E-02
   1 F= -.36138774E+03 E0= -.36138774E+03  d E =0.000000E+00
  in kB     -17.30035   -16.84544    -4.86990     0.10076    -0.09741    -0.05786
  largest force 21.5 meV/Å
point 9
DAV:   8    -0.361387777768E+03    0.52981E-06   -0.14180E-05 21300   0.206E-02
   1 F= -.36138778E+03 E0= -.36138778E+03  d E =0.000000E+00
  in kB     -17.38960   -16.86845    -4.97724     0.09635    -0.07455    -0.08887
  largest force 14.1 meV/Å
```

The last point's cell, positions and forces are:

```
  volume of cell :      470.48
      direct lattice vectors                 reciprocal lattice vectors
     3.361265551 -0.001938895  0.005403816     0.297508837  0.000165072 -0.001089104
     0.001917726 -3.469845209 -0.002050938    -0.000185955 -0.288204643  0.012259109
    -0.146723081 -1.715820696-40.340187851     0.000039863  0.000014675 -0.024789945

 POSITION                                       TOTAL-FORCE (eV/Angst)
 -----------------------------------------------------------------------------------
      2.01786     -2.79842    -15.37183        -0.000209     -0.000990      0.001494
      2.06176     -2.80971    -19.76919        -0.003591     -0.006403      0.007777
      0.37659     -1.06036    -17.01542        -0.002070     -0.004405     -0.004781
      1.97996     -3.28396    -14.80977        -0.000181      0.000998     -0.000758
      0.15849     -1.54260    -21.97038         0.003143      0.005970      0.007471
      0.34833     -1.07879    -21.42062        -0.003311     -0.006154     -0.007250
      1.93016     -1.29251     -4.57604         0.001033      0.000477      0.001489
      1.92226     -1.29309     -2.50156         0.000814     -0.000056      0.000915
      1.76400     -4.74544    -39.83630        -0.000117      0.000326     -0.001256
      0.08108     -4.74473    -38.20042         0.000009     -0.000067     -0.001110
      1.76017     -3.00975    -38.13501        -0.000242      0.000019     -0.000949
      0.07646     -3.01380    -36.68203        -0.000541      0.000220     -0.000397
      0.23715     -3.02749     -2.50990         0.000139     -0.000002     -0.000508
      0.25604     -3.02649     -4.45650         0.000799      0.000048      0.000125
      1.91083     -1.29386     -0.61758         0.000301      0.000065      0.000281
      0.23215     -3.02721     -0.60131        -0.000104      0.000372     -0.000230
      0.35473     -1.54448    -13.20551        -0.001717      0.005366      0.006757
      0.22114     -1.53473    -17.56684         0.001720      0.004132      0.005213
      1.84496     -3.28615    -23.59163         0.000774      0.002403     -0.002855
      1.95525     -2.81311    -24.15490        -0.000851     -0.002580      0.003197
      1.86463     -3.26153    -27.78964        -0.001335      0.002544     -0.004434
      0.19022     -1.09486    -25.72727         0.000388     -0.003548     -0.004198
      1.86137     -3.27389    -19.22351         0.003341      0.006274     -0.007402
      2.05739     -3.24678    -10.50891         0.000700     -0.007700      0.009785
      0.07797     -4.74914    -35.37556        -0.000339     -0.000102     -0.003674
      0.26194     -3.02760     -6.33793         0.000077      0.001823     -0.001043
      1.80889     -2.91735    -28.44887         0.001235     -0.002574      0.005741
      0.19285     -1.54231    -26.32164        -0.000698      0.003424      0.004916
      1.93266     -2.83742    -11.11927        -0.001589      0.008385     -0.011260
      0.27581     -1.08564    -12.62509         0.001223     -0.004859     -0.006220
      1.94234     -3.02675     -5.43117        -0.003210      0.000173     -0.000539
      1.91421     -3.02790     -1.49611         0.003887     -0.000996     -0.000374
      0.24368     -1.29239     -3.49031         0.002177     -0.001796      0.001679
      1.76060     -4.74339    -36.61229         0.000072     -0.000115      0.004274
      0.08163     -3.00831    -39.49778         0.000725      0.000251      0.001180
      0.28514     -1.28866     -7.71304        -0.003393     -0.002074     -0.005704
      1.75921     -3.02780    -33.59224         0.000741      0.000865      0.002282
      0.08298     -1.37838    -31.34367         0.000201      0.000285      0.000364
 -----------------------------------------------------------------------------------
    total drift:                               -0.000912     -0.001935     -0.006095
```

The stress that the unstrained cell keeps does work on any strain, which would favour one sign. So the strain energy is the energy less V₀ σ₀:ε, where ε is the whole strain of the relaxed cell. Together, the points are:

| misfit (%) | energy (meV/atom) | strain energy (meV/atom) | mean tension in the plane (GPa) | strain along the normal (%) | space group |
| --- | --- | --- | --- | --- | --- |
| -2.0 | 2.05 | 2.03 | -1.389 | 1.64 | P1 |
| 0.0 | 0.00 | 0.00 | 0.000 | 0.00 | P1 |
| 2.0 | 1.83 | 1.84 | 1.244 | -1.89 | P1 |

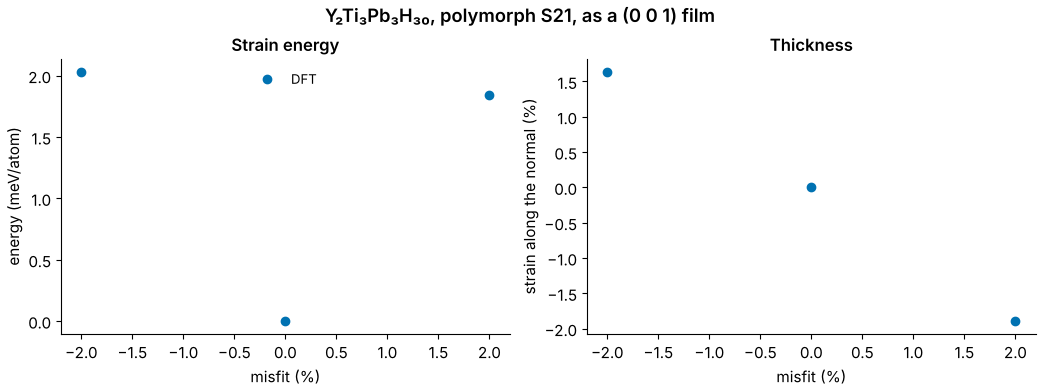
The strain energy of polymorph S21 when its (0 0 1) plane is stretched or squeezed equally in all directions (left), and its strain along the normal (right).

This structure's mechanical stability is undecided, so a strain that broke its symmetry might meet no resistance.

Between 0.00 and 2.03 GPa an atom of H moves by 1.70 Å, so the structure has rearranged, and any fits, slopes and changes of lengths use only the points before that.

Too few pressures are left for a fit.

### Runs that are left out

The relaxation at 5 GPa is left out, since its atoms were still moving when it stopped, with a force of 332 meV/Å. Its last point was:

```
DAV:  10    -0.360486961041E+03    0.18644E-05   -0.36837E-06 15450   0.144E-02
   1 F= -.36048696E+03 E0= -.36048696E+03  d E =0.000000E+00
  in kB      44.11379    42.97662    43.01034    -0.08339     0.08572    -0.03956
```

The last point's cell, positions and forces are:

```
  volume of cell :      335.89
      direct lattice vectors                 reciprocal lattice vectors
     3.223052871  0.001876218 -0.010827489     0.310266750 -0.000185230  0.000534788
    -0.001972035 -3.303407188 -0.000062005     0.000227911 -0.302718177  0.015386982
     0.053420179 -1.603529701-31.548082407    -0.000106486  0.000000659 -0.031697861

 POSITION                                       TOTAL-FORCE (eV/Angst)
 -----------------------------------------------------------------------------------
      1.94936     -2.59929    -12.89945        -0.000353     -0.026663      0.032754
      1.99991     -2.60606    -15.43720        -0.059947     -0.228239      0.233140
      0.37456     -0.94227    -13.65386        -0.016797     -0.070500     -0.072226
      1.96245     -3.14658    -12.39771         0.003513      0.023710     -0.030968
      0.28991     -1.50129    -16.70415         0.006914     -0.024483     -0.011185
      0.36263     -0.95902    -16.20501        -0.005218      0.026404      0.009508
      1.86923     -1.23722     -4.62656        -0.000886      0.000603     -0.000808
      1.85561     -1.23912     -2.53620        -0.000320      0.000487      0.000939
      1.86883     -4.49508    -30.99196         0.000198     -0.000097      0.000587
      0.25914     -4.49612    -29.32984        -0.000111     -0.000029      0.000671
      1.87147     -2.84347    -29.27242        -0.000068     -0.000001     -0.000051
      0.26827     -2.84641    -27.75450        -0.000068     -0.000069     -0.000209
      0.20834     -2.89156     -2.53884         0.000221      0.000336      0.001139
      0.29190     -2.89046     -4.51678        -0.000114      0.000369     -0.000982
      1.80959     -1.23961     -0.62292        -0.000021     -0.000079     -0.000348
      0.20339     -2.89217     -0.59858         0.000198     -0.000029     -0.000052
      0.33240     -1.45884    -11.59953         0.002793      0.084282      0.106908
      0.30754     -1.49712    -14.14526         0.014899      0.070842      0.077318
      1.91954     -3.16162    -17.45637         0.004229      0.019938     -0.027072
      1.94138     -2.60129    -17.94301        -0.005490     -0.018521      0.026639
      1.94339     -3.12314    -19.83667        -0.005701      0.018846     -0.030784
      0.33226     -1.00097    -18.77674        -0.007287     -0.065817     -0.077196
      1.89109     -3.14597    -14.92742         0.059154      0.226613     -0.227266
      2.04196     -3.11472     -9.92981         0.007818     -0.026137      0.021705
      0.26798     -4.49892    -26.42687        -0.000670      0.000073      0.001025
      0.30093     -2.90101     -6.40517         0.000588     -0.000398      0.000543
      1.88358     -2.70946    -20.45434         0.005358     -0.020248      0.030425
      0.29412     -1.47948    -19.34743         0.005629      0.065281      0.079055
      1.88072     -2.59997    -10.44176        -0.004457      0.028042     -0.018446
      0.37219     -0.99675    -11.01454        -0.010383     -0.082690     -0.102870
      1.92287     -2.88788     -5.54267        -0.002024      0.001560     -0.009702
      1.81189     -2.89116     -1.52253         0.001643     -0.000643     -0.006770
      0.24438     -1.23962     -3.53019         0.001150     -0.001229     -0.010909
      1.87463     -4.49450    -27.75315         0.000027     -0.000229      0.001660
      0.25438     -2.84405    -30.67065         0.000540     -0.000094     -0.001068
      0.40030     -1.24337     -7.86300         0.001655     -0.002773      0.000382
      1.88106     -2.84265    -24.82098         0.001150      0.000524     -0.002143
      0.28044     -1.21282    -22.46767         0.002237      0.001056      0.006658
 -----------------------------------------------------------------------------------
    total drift:                                0.003845     -0.001863     -0.021097
```

The relaxation at 10 GPa is left out, since its atoms were still moving when it stopped, with a force of 93 meV/Å. Its last point was:

```
DAV:  10    -0.359243050363E+03   -0.18586E-07   -0.39910E-06 14760   0.143E-02
   1 F= -.35924305E+03 E0= -.35924305E+03  d E =0.000000E+00
  in kB      93.51123    93.64045    93.32013    -0.01728     0.30708    -0.03382
```

The last point's cell, positions and forces are:

```
  volume of cell :      308.75
      direct lattice vectors                 reciprocal lattice vectors
     3.155082803  0.003195403 -0.012865697     0.316952508 -0.000322358  0.000806478
    -0.003281649 -3.224934239  0.000675206     0.000378968 -0.310080894  0.015921532
     0.075625922 -1.557980994-30.344366939    -0.000134376 -0.000006763 -0.032955033

 POSITION                                       TOTAL-FORCE (eV/Angst)
 -----------------------------------------------------------------------------------
      1.91269     -2.54897    -12.52758        -0.006783      0.037467     -0.022061
      1.96578     -2.53684    -14.86264        -0.025324     -0.045352      0.077668
      0.41239     -0.92485    -13.16180        -0.013951     -0.002448     -0.031903
      1.95259     -3.07171    -12.00751         0.006441     -0.037166      0.008886
      0.28576     -1.46073    -16.03762         0.014012     -0.005322      0.015122
      0.39288     -0.92149    -15.54271        -0.013540      0.008603     -0.014046
      1.82090     -1.20516     -4.60973        -0.000271      0.000722      0.000709
      1.81120     -1.20788     -2.52149         0.000302      0.000511      0.001469
      1.84793     -4.37916    -29.74638         0.000381      0.000292      0.001753
      0.27305     -4.38046    -28.08906         0.000187      0.000345      0.000858
      1.85222     -2.76650    -28.03310         0.000486      0.000118      0.000823
      0.28340     -2.76997    -26.51449         0.000104     -0.000036      0.001361
      0.19665     -2.82106     -2.52435         0.000562      0.000645      0.001174
      0.27608     -2.81997     -4.50966         0.000216      0.000498      0.000647
      1.76708     -1.20836     -0.59890         0.000233      0.000480      0.000168
      0.19378     -2.82254     -0.57398         0.000616      0.000196      0.000729
      0.33425     -1.42337    -11.31952        -0.008782     -0.036242     -0.056733
      0.28265     -1.44502    -13.67216         0.014105      0.000143      0.034434
      1.88467     -3.07745    -16.68141         0.003182      0.001442     -0.018436
      1.92289     -2.51899    -17.16559        -0.010418     -0.004722      0.016994
      1.89204     -3.07299    -18.88723        -0.012431      0.031173     -0.047857
      0.30564     -0.97521    -17.91816         0.013060      0.008860      0.002983
      1.87113     -3.06372    -14.34955         0.026325      0.043813     -0.065828
      2.05249     -3.05060     -9.76649        -0.001113      0.003228     -0.008052
      0.28418     -4.38307    -25.18206         0.000427     -0.000140      0.000925
      0.28220     -2.83599     -6.39670        -0.000114      0.000620      0.001892
      1.89226     -2.62355    -19.48166        -0.008313     -0.031142      0.042426
      0.29666     -1.44164    -18.49547         0.011928     -0.006066     -0.003733
      1.81685     -2.52198    -10.23349         0.003685     -0.005308      0.019214
      0.36798     -1.00099    -10.71254         0.006259      0.039752      0.059415
      1.87026     -2.81648     -5.54773        -0.004093     -0.000889     -0.013994
      1.76784     -2.82073     -1.50714        -0.001207     -0.000811     -0.006095
      0.23472     -1.20830     -3.51710        -0.002227     -0.001831     -0.010104
      1.85597     -4.37776    -26.52951         0.000468     -0.000139      0.000638
      0.26812     -2.76786    -29.43494         0.000521      0.000203      0.002005
      0.43239     -1.21661     -7.85814         0.000982     -0.000431     -0.001574
      1.87178     -2.76104    -23.66799        -0.001005     -0.001004      0.003278
      0.30028     -1.16795    -21.31324         0.005090     -0.000062      0.004847
 -----------------------------------------------------------------------------------
    total drift:                                0.000416     -0.000877     -0.004891
```

### How far to trust it

These runs follow this polymorph alone, in its own cell and symmetry, so they would miss most transitions.

## Ideal strength of Y2Ti3Pb3H30, polymorph S21

The ideal strength is the highest stress that a perfect crystal bears before it gives way. A real one fails at its flaws far sooner, but the ideal strength sets the limit, and shows which bonds go first and whether shear or tension is the easier way to fail.

The settings and the unstrained structure are those of the elastic constants: VASP with plane waves up to 600 eV and r²SCAN+rVV10, in a cell of 38 atoms with a 13×12×1 k-mesh. In this calculation the cell at rest has no gap, so every cell's levels are filled by linear tetrahedra, whether or not its distortion opens one. There is no spin polarisation or spin–orbit coupling. A load is applied in steps, each to the last one's relaxed cell. One strain is imposed, and the other five and the atoms relax until those stresses match the unstrained cell's, to forces under 10 meV/Å, or 20 after eight points. A relaxation starts from a guess in the open learned potential PET-OMat, where that stays near the start. That guess could break a bond too soon, so where the stress falls by over 3% straight after its highest, the step is done again without it. A load ends once its stress has fallen by about 2% from its highest, or after twelve steps, or at a step that doesn't settle. So only the first peak is found, which may be a slip or a change of structure rather than a fracture. The first pull is across the most widely spaced planes. The shear slides the most widely spaced planes along their shortest repeat, in one sense only. The cell keeps whatever symmetry the load leaves it, so a weaker way of failing that breaks that symmetry, or needs a larger cell, would be missed. The numbers of k-points and of points in the Fourier grids stay as they were, so along a stretch the k-mesh gets finer and the grids coarser.

For each point the listings have VASP's last cycle, its energy in eV and its stress, and then the largest force. The stress is in kbar, in the order xx, yy, zz, xy, yz, zx, and is positive in compression. In the tables it is multiplied by −0.1 and resolved on the load. It is the true stress, and the strain is the engineering one. Normal stresses first have the finite basis's offset taken off, which is 0.480 GPa, with tension positive, times the unstrained volume over the cell's own. The unstrained cell keeps a stress of 0.001 -0.002 0.009 0.006 0.007 -0.015 GPa, with tension positive and in the order xx, yy, zz, yz, xz, xy. Indices are the conventional cell's, and Cartesian directions refer to the frame that has x along a and y along b. The unstrained cell's last point was:

```
DAV:  14    -0.361457207168E+03    0.93478E-08   -0.48942E-08 11625   0.203E-03
   1 F= -.36145721E+03 E0= -.36145721E+03  d E =0.000000E+00
  in kB      -4.80240    -4.77297    -4.88649     0.15177    -0.05777    -0.06789
```

The last point's cell, and its atoms' positions in Å and forces in eV/Å, follow. The atoms are in the order 30 H, 3 Ti, 2 Y and 3 Pb.

(This output is printed above, under “Elastic constants of Y2Ti3Pb3H30, polymorph S21”.)

### The pull across (0 0 1)

In Cartesian axes the pull is along (0.00, 0.00, 1.00). Each step adds a strain of 4% to the last cell. Step 4, where the stress falls, started without a guess.

Step 1:

```
point 1
DAV:  33    -0.361283633848E+03    0.10307E-05   -0.91781E-06 18600   0.161E-02
   1 F= -.36128363E+03 E0= -.36128363E+03  d E =0.000000E+00
  in kB     -17.41725   -18.74923   -33.69689    -0.22041     0.66972    -0.74220
  largest force 787.3 meV/Å
point 2
DAV:  19    -0.361412679790E+03    0.97773E-06   -0.61056E-06 17280   0.101E-02
   1 F= -.36141268E+03 E0= -.36141268E+03  d E =0.000000E+00
  in kB      -5.31682    -5.14657   -13.34735     0.10475    -0.12356    -0.47372
  largest force 152.5 meV/Å
point 3
DAV:  15    -0.361435004435E+03    0.11878E-05   -0.15136E-06 14415   0.113E-02
   1 F= -.36143500E+03 E0= -.36143500E+03  d E =0.000000E+00
  in kB      -3.79779    -3.97812    -9.03777     0.31737    -0.27640     0.23219
  largest force 145.1 meV/Å
point 4
DAV:  14    -0.361438652269E+03    0.11319E-05   -0.30414E-06 14685   0.140E-02
   1 F= -.36143865E+03 E0= -.36143865E+03  d E =0.000000E+00
  in kB      -4.78453    -4.37541    -5.88947    -0.38947     0.53797    -0.12194
  largest force 96.4 meV/Å
point 5
DAV:  11    -0.361442885670E+03   -0.13466E-05   -0.65052E-06 17580   0.181E-02
   1 F= -.36144289E+03 E0= -.36144289E+03  d E =0.000000E+00
  in kB      -4.88661    -4.56422    -6.53986     0.38350    -0.39874    -0.06879
  largest force 74.1 meV/Å
point 6
DAV:  11    -0.361444617065E+03   -0.44776E-06   -0.22399E-06 15195   0.129E-02
   1 F= -.36144462E+03 E0= -.36144462E+03  d E =0.000000E+00
  in kB      -4.53996    -4.55057    -7.05560     0.15867    -0.01159     0.06266
  largest force 57.5 meV/Å
point 7
DAV:  11    -0.361446635956E+03   -0.43647E-06   -0.21770E-06 15225   0.103E-02
   1 F= -.36144664E+03 E0= -.36144664E+03  d E =0.000000E+00
  in kB      -4.60809    -4.67457    -6.48416     0.14201     0.00695    -0.03819
  largest force 36.2 meV/Å
point 8
DAV:  11    -0.361447962110E+03   -0.35112E-06   -0.33028E-06 15525   0.947E-03
   1 F= -.36144796E+03 E0= -.36144796E+03  d E =0.000000E+00
  in kB      -4.59917    -4.68590    -5.69994     0.05128    -0.00500    -0.12750
  largest force 12.5 meV/Å
point 9
DAV:  10    -0.361448335949E+03   -0.37231E-06   -0.15589E-06 15060   0.104E-02
   1 F= -.36144834E+03 E0= -.36144834E+03  d E =0.000000E+00
  in kB      -4.64313    -4.72981    -5.88361     0.13983    -0.06071    -0.14738
  largest force 9.8 meV/Å
```

The last point's cell, positions and forces are:

```
  volume of cell :      478.87
      direct lattice vectors                 reciprocal lattice vectors
     3.293438221 -0.003383115  0.000403307     0.303634448  0.000305166 -0.000650425
     0.003409412 -3.400216675 -0.003716589    -0.000303555 -0.294112011  0.011712369
    -0.089894371 -1.702885868-42.763891320     0.000002890  0.000025564 -0.023385238

 POSITION                                       TOTAL-FORCE (eV/Angst)
 -----------------------------------------------------------------------------------
      2.00737     -2.74561    -16.25055        -0.000144     -0.003894      0.006227
      2.07489     -2.76871    -20.91804        -0.001524     -0.002953      0.003962
      0.40987     -1.04776    -18.04296        -0.001145     -0.003432     -0.003497
      1.96597     -3.23042    -15.68812        -0.000277      0.003786     -0.003146
      0.16293     -1.52154    -23.25619         0.001366      0.003462      0.004712
      0.40087     -1.07084    -22.71451        -0.001561     -0.003548     -0.004500
      1.90764     -1.26594     -4.68072        -0.000577     -0.000131      0.004229
      1.88860     -1.26673     -2.57052         0.000426     -0.000370      0.000553
      1.76339     -4.67299    -42.26229        -0.000678      0.000679      0.002997
      0.11302     -4.67276    -40.58885        -0.000033      0.000065      0.000942
      1.75792     -2.97384    -40.52152        -0.000612     -0.000092      0.000903
      0.11409     -2.97711    -38.99499        -0.000415      0.000252      0.000007
      0.21846     -2.96552     -2.58000        -0.000740     -0.000075      0.000326
      0.28688     -2.96401     -4.55830        -0.000386     -0.000450      0.000265
      1.84849     -1.26817     -0.65687        -0.001029     -0.000158      0.000277
      0.20847     -2.96638     -0.63757        -0.000728      0.000174      0.000556
      0.38392     -1.52671    -13.87469        -0.000649      0.002508      0.007304
      0.21265     -1.51176    -18.58970         0.000794      0.003237      0.004816
      1.82089     -3.23379    -25.04357         0.000710      0.004423     -0.007055
      1.96474     -2.76406    -25.60196        -0.000620     -0.004213      0.003190
      1.88632     -3.22631    -29.87003        -0.001222      0.002947     -0.002488
      0.22853     -4.46807    -27.42028         0.000885     -0.002868     -0.007225
      1.82547     -3.21822    -20.38060         0.001307      0.002949     -0.003625
      2.05460     -3.17768    -10.85850        -0.000710      0.003053     -0.004272
      0.11162     -4.67914    -37.68418        -0.000232      0.000101      0.001852
      0.30045     -2.96564     -6.46147        -0.003661      0.000209      0.001510
      1.80423     -2.89344    -30.53205         0.000420     -0.003665      0.005960
      0.25045     -1.51936    -28.00710        -0.000921      0.003092      0.000731
      1.88348     -2.79013    -11.47220         0.001442     -0.002020      0.001882
      0.26301     -1.07615    -13.29531         0.000139     -0.002899     -0.001446
      1.95298     -2.96527     -5.57550         0.001516      0.000919      0.004880
      1.85414     -2.96702     -1.55068         0.000862     -0.000533     -0.000844
      0.24402     -1.26499     -3.57382         0.005180     -0.001122      0.003701
      1.75817     -4.67536    -38.97596        -0.000537      0.000163     -0.003247
      0.11043     -2.97033    -41.92427        -0.000069     -0.000693     -0.001494
      0.35816     -1.26319     -7.92586         0.002686      0.000599     -0.009383
      1.75515     -2.99177    -35.89171         0.000590      0.000194     -0.000702
      0.11597     -1.36495    -33.55441         0.000149      0.000302     -0.008858
 -----------------------------------------------------------------------------------
    total drift:                                0.001919     -0.000724     -0.003464
```

Step 2:

```
point 1
DAV:  29    -0.361262191659E+03   -0.27828E-06   -0.47851E-06 19350   0.936E-03
   1 F= -.36126219E+03 E0= -.36126219E+03  d E =0.000000E+00
  in kB     -16.53194   -17.77797   -33.61440    -0.37749     0.64625    -0.73705
  largest force 789.1 meV/Å
point 2
DAV:  20    -0.361396435203E+03    0.13726E-05   -0.10139E-06 16335   0.670E-03
   1 F= -.36139644E+03 E0= -.36139644E+03  d E =0.000000E+00
  in kB      -5.11740    -5.10804   -13.61252     0.26881    -0.15847    -0.25343
  largest force 66.5 meV/Å
point 3
DAV:  14    -0.361418843412E+03    0.12193E-05   -0.24459E-06 16875   0.118E-02
   1 F= -.36141884E+03 E0= -.36141884E+03  d E =0.000000E+00
  in kB      -3.95086    -4.14169    -9.41412     0.15791    -0.08577    -0.01760
  largest force 39.5 meV/Å
point 4
DAV:  12    -0.361423586360E+03   -0.29901E-06   -0.32213E-06 17370   0.166E-02
   1 F= -.36142359E+03 E0= -.36142359E+03  d E =0.000000E+00
  in kB      -4.81051    -4.21555    -6.84703     0.12608    -0.08779     0.02132
  largest force 25.6 meV/Å
point 5
DAV:  10    -0.361424949397E+03   -0.12475E-05   -0.94411E-06 21045   0.192E-02
   1 F= -.36142495E+03 E0= -.36142495E+03  d E =0.000000E+00
  in kB      -4.56978    -4.44435    -6.47055     0.15990    -0.05154    -0.00550
  largest force 10.7 meV/Å
point 6
DAV:  11    -0.361428052975E+03   -0.48681E-06   -0.39767E-06 16425   0.123E-02
   1 F= -.36142805E+03 E0= -.36142805E+03  d E =0.000000E+00
  in kB      -3.95462    -5.09396    -6.66331     0.10659     0.02712    -0.12261
  largest force 38.5 meV/Å
point 7
DAV:  11    -0.361429742503E+03   -0.11982E-05   -0.42004E-06 18810   0.114E-02
   1 F= -.36142974E+03 E0= -.36142974E+03  d E =0.000000E+00
  in kB      -4.04412    -5.20771    -6.30304     0.21036    -0.00234    -0.11331
  largest force 34.8 meV/Å
point 8
DAV:  10    -0.361430494095E+03   -0.16358E-06   -0.19840E-06 15120   0.114E-02
   1 F= -.36143049E+03 E0= -.36143049E+03  d E =0.000000E+00
  in kB      -4.46543    -4.62686    -6.11908     0.17833    -0.04545    -0.13565
  largest force 7.6 meV/Å
point 9
DAV:  10    -0.361430957078E+03    0.30387E-06   -0.27170E-06 15150   0.105E-02
   1 F= -.36143096E+03 E0= -.36143096E+03  d E =0.000000E+00
  in kB      -4.71051    -4.31690    -6.19173     0.14946    -0.06240    -0.09183
  largest force 13.2 meV/Å
```

The last point's cell, positions and forces are:

```
  volume of cell :      497.87
      direct lattice vectors                 reciprocal lattice vectors
     3.294432337 -0.003837092  0.003115898     0.303543663  0.000348289 -0.000874041
     0.003878713 -3.398195339 -0.007087954    -0.000353691 -0.294298319  0.011541484
    -0.126065862 -1.744064769-44.476077629     0.000021322  0.000046925 -0.022485898

 POSITION                                       TOTAL-FORCE (eV/Angst)
 -----------------------------------------------------------------------------------
      2.00526     -2.77234    -16.80414         0.000647     -0.000884      0.002107
      2.07269     -2.79408    -21.72858         0.000768     -0.000297      0.000223
      0.40402     -1.07394    -18.73844         0.000731     -0.000521      0.000315
      1.94191     -3.25077    -16.23871        -0.000829      0.000755      0.001367
      0.12808     -1.53190    -24.18614        -0.000430      0.001029      0.000532
      0.40421     -1.09569    -23.65111         0.000372     -0.001151     -0.001394
      1.91118     -1.26115     -4.69377         0.000392      0.000608      0.000833
      1.89150     -1.26157     -2.58463        -0.000329      0.000010     -0.000808
      1.72691     -4.71017    -43.98884         0.000195     -0.000638      0.002641
      0.07393     -4.71201    -42.31537         0.000293     -0.000490     -0.002776
      1.71919     -3.01463    -42.24574         0.000711      0.000065     -0.002272
      0.07318     -3.01914    -40.71791         0.000092     -0.000913     -0.002217
      0.22102     -2.95969     -2.59628        -0.000834     -0.000882     -0.002381
      0.28841     -2.95713     -4.57614        -0.000003     -0.000403      0.001033
      1.84922     -1.26423     -0.67016        -0.001213      0.000207     -0.001247
      0.20903     -2.96120     -0.65424         0.000244     -0.000449     -0.001811
      0.37550     -1.54916    -14.20145         0.000979     -0.000331      0.001477
      0.17202     -1.52639    -19.28082        -0.000936      0.000203      0.000802
      1.77988     -3.23974    -26.14827        -0.000513      0.002473     -0.005108
      1.96826     -2.78523    -26.70568         0.000392     -0.002815      0.001160
      1.85399     -3.26845    -31.48520         0.000758     -0.003413      0.011052
      0.23137     -4.48391    -28.74394         0.001170     -0.001097     -0.004098
      1.79193     -3.23132    -21.19684        -0.000846      0.000117      0.000078
      2.07277     -3.18159    -10.93940         0.002888     -0.002922      0.004235
      0.06949     -4.72202    -39.40872         0.000133     -0.000023     -0.003377
      0.30282     -2.95883     -6.47915         0.000386      0.000542      0.001936
      1.76591     -2.92992    -32.14266        -0.001752      0.002715     -0.008570
      0.22843     -1.53709    -29.32757        -0.000893      0.000700     -0.001129
      1.87638     -2.81210    -11.55597        -0.002236      0.003923     -0.007147
      0.22633     -1.09954    -13.62845        -0.001171      0.000056      0.003074
      1.95532     -2.95880     -5.59148         0.002018      0.002215     -0.001518
      1.85635     -2.96099     -1.56660         0.000262     -0.006463     -0.000052
      0.24743     -1.25972     -3.58936        -0.002414      0.003059      0.005477
      1.71761     -4.71688    -40.70160         0.000316     -0.000104      0.000531
      0.07291     -3.00928    -43.65208        -0.002053      0.001033      0.013049
      0.38077     -1.25627     -7.94424         0.000845      0.000352     -0.005094
      1.70907     -3.04328    -37.61236         0.001824      0.002510     -0.006618
      0.07086     -1.42056    -35.27399         0.000033      0.001221      0.005692
 -----------------------------------------------------------------------------------
    total drift:                                0.000725      0.003637     -0.000928
```

Step 3:

```
point 1
DAV:  30    -0.361239958264E+03    0.14619E-05   -0.92159E-06 19500   0.109E-02
   1 F= -.36123996E+03 E0= -.36123996E+03  d E =0.000000E+00
  in kB     -16.28299   -16.65291   -32.71462    -0.45493     0.61478    -0.70280
  largest force 768.5 meV/Å
point 2
DAV:  20    -0.361371128730E+03    0.19539E-06   -0.95100E-06 19560   0.944E-03
   1 F= -.36137113E+03 E0= -.36137113E+03  d E =0.000000E+00
  in kB      -4.94332    -4.74002   -13.39864     0.29157    -0.13963    -0.23453
  largest force 85.5 meV/Å
point 3
DAV:  14    -0.361392021390E+03    0.48809E-06   -0.15220E-06 14925   0.118E-02
   1 F= -.36139202E+03 E0= -.36139202E+03  d E =0.000000E+00
  in kB      -3.59634    -3.74307    -8.99130     0.15193     0.00342     0.05363
  largest force 54.1 meV/Å
point 4
DAV:  11    -0.361400004769E+03   -0.68154E-06   -0.73380E-06 21960   0.258E-02
   1 F= -.36140000E+03 E0= -.36140000E+03  d E =0.000000E+00
  in kB      -4.11714    -3.58839    -7.07904     0.12998     0.08445     0.01523
  largest force 39.0 meV/Å
point 5
DAV:  13    -0.361402626413E+03    0.85611E-06   -0.14175E-06 15540   0.120E-02
   1 F= -.36140263E+03 E0= -.36140263E+03  d E =0.000000E+00
  in kB      -4.74315    -4.23351    -6.28011     0.16525    -0.00913     0.00619
  largest force 34.5 meV/Å
point 6
DAV:  10    -0.361404187049E+03   -0.10581E-05   -0.83800E-06 17010   0.157E-02
   1 F= -.36140419E+03 E0= -.36140419E+03  d E =0.000000E+00
  in kB      -4.57094    -4.64442    -6.70108     0.09196    -0.05644    -0.04643
  largest force 40.3 meV/Å
point 7
DAV:  11    -0.361406086704E+03   -0.91816E-06   -0.17340E-06 14595   0.915E-03
   1 F= -.36140609E+03 E0= -.36140609E+03  d E =0.000000E+00
  in kB      -4.07042    -4.95361    -6.91289     0.14217    -0.15881    -0.15034
  largest force 28.8 meV/Å
point 8
DAV:  11    -0.361407716616E+03   -0.10404E-06   -0.27236E-06 16155   0.105E-02
   1 F= -.36140772E+03 E0= -.36140772E+03  d E =0.000000E+00
  in kB      -4.17021    -4.89491    -6.80846     0.13850    -0.16392    -0.13150
  largest force 21.2 meV/Å
point 9
DAV:  11    -0.361408112661E+03   -0.67983E-07   -0.24926E-06 14685   0.856E-03
   1 F= -.36140811E+03 E0= -.36140811E+03  d E =0.000000E+00
  in kB      -4.27989    -4.43560    -6.24831     0.14369    -0.07823    -0.11012
  largest force 17.9 meV/Å
```

The last point's cell, positions and forces are:

```
  volume of cell :      517.81
      direct lattice vectors                 reciprocal lattice vectors
     3.293057337 -0.004056465  0.003774405     0.303670648  0.000369159 -0.000889700
     0.004103154 -3.399793380 -0.010179559    -0.000375364 -0.294169931  0.011340882
    -0.133355793 -1.783120414-46.256586509     0.000024861  0.000064767 -0.021621111

 POSITION                                       TOTAL-FORCE (eV/Angst)
 -----------------------------------------------------------------------------------
      2.02676     -2.79553    -17.36213        -0.000072     -0.008855      0.011660
      2.07841     -2.82994    -22.57547        -0.002674     -0.005329      0.005427
      0.42678     -1.12120    -19.50269        -0.003208     -0.006623     -0.006307
      1.91011     -3.26307    -16.79589         0.000768      0.008898     -0.009993
      0.11192     -1.52411    -25.19999         0.003690      0.005938      0.008278
      0.43635     -1.11213    -24.67274        -0.004099     -0.006328     -0.011345
      1.90770     -1.25197     -4.69696        -0.001238     -0.000670      0.000597
      1.88724     -1.25577     -2.58588         0.000309     -0.000617      0.000158
      1.71741     -4.74685    -45.77178        -0.000251     -0.001142      0.001801
      0.06547     -4.74992    -44.10100        -0.000067     -0.000610      0.004825
      1.70989     -3.05196    -44.02824        -0.000069      0.000116      0.002789
      0.06443     -3.05753    -42.50301        -0.000124     -0.000445      0.000849
      0.21899     -2.95445     -2.60024        -0.001449      0.000210      0.000491
      0.28553     -2.94946     -4.58008        -0.000129     -0.000513      0.000168
      1.84742     -1.26042     -0.67110        -0.001987     -0.000464     -0.001039
      0.20722     -2.95794     -0.65706        -0.000168     -0.000476      0.001102
      0.39594     -1.56466    -14.54080        -0.002591      0.009301      0.015079
      0.14021     -1.55579    -20.03371         0.002781      0.006891      0.008841
      1.73454     -3.25899    -27.35005         0.002132      0.006847     -0.007483
      1.99299     -2.81693    -27.88914        -0.001655     -0.006589      0.008647
      1.85357     -3.33310    -33.32113        -0.000848      0.002671      0.000052
      0.28848     -4.50605    -30.08418         0.001176     -0.009548     -0.013567
      1.75811     -3.25017    -22.05224         0.003283      0.005145     -0.007615
      2.10092     -3.17702    -10.91837        -0.001829      0.004287     -0.007684
      0.06048     -4.76237    -41.19551        -0.000088      0.000431      0.004898
      0.30072     -2.94676     -6.48444        -0.003841     -0.000026     -0.001901
      1.74117     -3.00675    -33.98134        -0.000625     -0.003185      0.005105
      0.23595     -1.57408    -30.64976        -0.000706      0.009817      0.011928
      1.86461     -2.82694    -11.53264         0.002059     -0.002639      0.003328
      0.19347     -1.11931    -13.98078         0.002515     -0.009501     -0.010309
      1.95175     -2.94971     -5.59705         0.004530      0.002298      0.002383
      1.85359     -2.95773     -1.56829        -0.000564      0.001038     -0.002813
      0.24375     -1.25227     -3.59135         0.001656      0.000126     -0.004049
      1.70819     -4.75642    -42.48530        -0.000259     -0.000464     -0.005728
      0.06433     -3.04528    -45.43273        -0.002184     -0.000574     -0.003776
      0.36591     -1.24196     -7.95003         0.002640     -0.001474      0.004235
      1.69605     -3.08430    -39.39250         0.002445      0.005748      0.005601
      0.05587     -1.45410    -37.04984         0.000740     -0.003693     -0.014636
 -----------------------------------------------------------------------------------
    total drift:                               -0.002651     -0.000571      0.005255
```

Step 4:

```
point 1
DAV:  45    -0.361213620966E+03   -0.75168E-06   -0.16460E-05 17520   0.118E-02
   1 F= -.36121362E+03 E0= -.36121362E+03  d E =0.000000E+00
  in kB     -15.96553   -16.22792   -30.94599    -0.56407     0.59036    -0.73220
  largest force 787.1 meV/Å
point 2
DAV:  13    -0.361350218940E+03    0.40883E-06   -0.65913E-06 20355   0.158E-02
   1 F= -.36135022E+03 E0= -.36135022E+03  d E =0.000000E+00
  in kB      -4.46519    -4.50895   -12.96647     0.32627    -0.16500    -0.20613
  largest force 65.9 meV/Å
point 3
DAV:  14    -0.361372961130E+03    0.31971E-06   -0.20895E-06 14880   0.143E-02
   1 F= -.36137296E+03 E0= -.36137296E+03  d E =0.000000E+00
  in kB      -3.74723    -3.95058    -9.48323     0.19116    -0.12656    -0.04404
  largest force 29.5 meV/Å
point 4
DAV:  15    -0.361379137672E+03    0.58943E-06   -0.66349E-07 13395   0.104E-02
   1 F= -.36137914E+03 E0= -.36137914E+03  d E =0.000000E+00
  in kB      -4.45705    -3.96474    -6.62001     0.11576    -0.03796     0.02860
  largest force 24.0 meV/Å
point 5
DAV:  13    -0.361380427773E+03    0.17021E-05   -0.41149E-07 12765   0.761E-03
   1 F= -.36138043E+03 E0= -.36138043E+03  d E =0.000000E+00
  in kB      -4.29342    -4.21571    -6.44897     0.08385    -0.01636    -0.01110
  largest force 12.1 meV/Å
point 6
DAV:  16    -0.361383096663E+03    0.11452E-06   -0.28752E-07 13965   0.601E-03
   1 F= -.36138310E+03 E0= -.36138310E+03  d E =0.000000E+00
  in kB      -4.09863    -4.71385    -6.46058     0.19260    -0.09461    -0.07342
  largest force 33.3 meV/Å
point 7
DAV:  16    -0.361385859410E+03   -0.58371E-06   -0.35106E-07 13635   0.701E-03
   1 F= -.36138586E+03 E0= -.36138586E+03  d E =0.000000E+00
  in kB      -4.05565    -4.85292    -6.39013     0.19916    -0.11991    -0.12601
  largest force 44.4 meV/Å
point 8
DAV:  15    -0.361387662288E+03    0.14627E-05   -0.45171E-07 14400   0.721E-03
   1 F= -.36138766E+03 E0= -.36138766E+03  d E =0.000000E+00
  in kB      -4.20185    -4.54866    -5.77410     0.20031    -0.07450    -0.14945
  largest force 19.4 meV/Å
point 9
DAV:  16    -0.361388068662E+03   -0.57216E-06   -0.72125E-07 15975   0.774E-03
   1 F= -.36138807E+03 E0= -.36138807E+03  d E =0.000000E+00
  in kB      -4.32642    -4.34270    -5.00886     0.15562    -0.17345    -0.12725
  largest force 82.7 meV/Å
point 10
DAV:  13    -0.361388678565E+03   -0.11862E-05   -0.24577E-07 13215   0.606E-03
   1 F= -.36138868E+03 E0= -.36138868E+03  d E =0.000000E+00
  in kB      -4.28918    -4.13232    -4.85605     0.17994     0.01021    -0.09493
  largest force 50.7 meV/Å
point 11
DAV:  15    -0.361388899348E+03   -0.14025E-05   -0.25959E-07 13425   0.583E-03
   1 F= -.36138890E+03 E0= -.36138890E+03  d E =0.000000E+00
  in kB      -4.33275    -4.25740    -5.31314     0.13129    -0.04842    -0.05046
  largest force 32.8 meV/Å
point 12
DAV:  10    -0.361389624835E+03    0.16552E-05   -0.67957E-06 15195   0.141E-02
   1 F= -.36138962E+03 E0= -.36138962E+03  d E =0.000000E+00
  in kB      -4.34733    -4.24704    -5.15977     0.12490    -0.04202    -0.02158
  largest force 19.3 meV/Å
```

The last point's cell, positions and forces are:

```
  volume of cell :      539.39
      direct lattice vectors                 reciprocal lattice vectors
     3.296348460 -0.003476862  0.004000304     0.303367366  0.000316390 -0.000862446
     0.003509664 -3.401828191 -0.013434756    -0.000323637 -0.294003957  0.011151099
    -0.134864875 -1.824524755-48.108365757     0.000025316  0.000082130 -0.020789591

 POSITION                                       TOTAL-FORCE (eV/Angst)
 -----------------------------------------------------------------------------------
      2.10565     -2.83155    -18.02482        -0.002864     -0.011990      0.014540
      2.11268     -2.85622    -23.46374        -0.001051     -0.001458      0.001165
      0.45222     -1.14520    -20.28704        -0.000792     -0.001900     -0.002441
      1.89412     -3.28934    -17.47841         0.003079      0.011612     -0.015138
      0.06602     -1.56229    -26.17655         0.000453      0.000840      0.000265
      0.45041     -1.15375    -25.68896        -0.000509     -0.000868     -0.000173
      1.91239     -1.25012     -4.71116         0.000860      0.000795     -0.001536
      1.88981     -1.25714     -2.60314        -0.000716     -0.000150     -0.001576
      1.71148     -4.79419    -47.64706         0.000208     -0.000685      0.001558
      0.05707     -4.79927    -45.97817         0.000159     -0.000189     -0.000704
      1.70328     -3.09975    -45.90464         0.000562     -0.000083     -0.000762
      0.05623     -3.10723    -44.38391        -0.000080     -0.000110     -0.000740
      0.21539     -2.95661     -2.61875         0.000004     -0.000114     -0.002305
      0.29183     -2.94931     -4.59615         0.000128     -0.000704     -0.000614
      1.84229     -1.26395     -0.69117         0.000391      0.000379     -0.000171
      0.20204     -2.96303     -0.67830         0.000506     -0.000250     -0.001278
      0.41966     -1.58007    -15.08872        -0.001407      0.004610      0.005086
      0.11073     -1.55162    -20.80740         0.001295      0.001889      0.002114
      1.70664     -3.26183    -28.49333         0.003817      0.004802     -0.006515
      2.05154     -2.83161    -28.99203        -0.003140     -0.004611      0.006274
      1.81570     -3.37726    -35.24693        -0.000041      0.001278     -0.002923
      0.36649     -4.50985    -31.09444         0.002356     -0.006816     -0.006106
      1.73941     -3.25962    -22.96327         0.000875      0.001281     -0.001637
      2.14316     -3.15687    -10.95727        -0.001716      0.003483     -0.001236
      0.05214     -4.81363    -43.07851         0.000168     -0.000289      0.001660
      0.30849     -2.94564     -6.49859         0.000999      0.000313     -0.000756
      1.67594     -3.06650    -35.90908        -0.001171     -0.001656      0.001712
      0.19383     -1.58571    -31.62441        -0.002223      0.006912      0.008650
      1.85874     -2.80686    -11.55040         0.001924     -0.002104      0.004298
      0.13072     -1.12933    -14.57344         0.001075     -0.004638     -0.008182
      1.96247     -2.94743     -5.61081        -0.003462     -0.002134      0.000921
      1.85085     -2.96092     -1.58861        -0.000805     -0.002050      0.000213
      0.24514     -1.25248     -3.60771         0.000549      0.002810      0.002096
      1.70153     -4.80635    -44.36620         0.000870     -0.000001     -0.001295
      0.05621     -3.09238    -47.30704        -0.000143      0.001336      0.003187
      0.40265     -1.23874     -7.95844         0.000470      0.000447     -0.001043
      1.69827     -3.13152    -41.28577        -0.000784     -0.000303      0.003200
      0.05168     -1.51066    -38.95075         0.000157      0.000313      0.000193
 -----------------------------------------------------------------------------------
    total drift:                                0.000157      0.002603      0.003654
```

The table follows the longest of each kind of bond that the unstrained crystal has, which are the contacts within 1.2 times an atom's nearest distance and under 1 Å longer than the sum of the covalent radii, or else under 1.1 times that sum, counting only a cation's distances to anions. Together, the steps are:

| strain (%) | stress (GPa) | energy (meV/atom) | volume (Å³/atom) | space group | longest Pb–H (Å) | longest Ti–H (Å) | longest Y–H (Å) |
| --- | --- | --- | --- | --- | --- | --- | --- |
| 0.00 | 0.009 | 0.00 | 12.130 | P1 | 2.247 | 2.050 | 2.397 |
| 4.00 | 0.127 | 0.23 | 12.602 | P1 | 2.246 | 2.052 | 2.397 |
| 8.16 | 0.175 | 0.69 | 13.102 | P1 | 2.248 | 2.054 | 2.396 |
| 12.49 | 0.198 | 1.29 | 13.627 | P1 | 2.249 | 2.053 | 2.396 |
| 16.99 | 0.106 | 1.78 | 14.194 | P1 | 2.248 | 2.050 | 2.398 |

In the relaxed steps the other five stresses stay within 0.026 GPa of the unstrained cell's. The first step's rise in stress over its strain is 2.9 GPa. The work of a step is the mean of stress times volume at its two ends, times its logarithmic strain, summed over the components. Up to step 3 that comes to 1.3 meV per atom, against a rise in energy of 1.3.

The highest stress is 0.20 GPa, at step 3, so the peak lies at a strain between 8.2 and 17.0%. If the curve bends downwards, no step rises by more than the one before it, so the peak is at most 2 × 0.175 − 0.127 = 0.22 GPa. The strength is then 0.20 to 0.22 GPa. At step 4 the bond that has stretched most in proportion, which need not be the longest, is Pb–H, from 2.24 Å at rest to 2.25.

### The shear on (0 0 −1) along [1 0 0]

In Cartesian axes the plane's normal is (0.00, 0.00, 1.00), and the side that it faces slides along (1.00, 0.00, 0.00). Each step adds a strain of 5.3% to the last cell. Step 2, where the stress falls, started without a guess.

Step 1:

```
point 1
DAV:  40    -0.361339055759E+03   -0.15507E-05   -0.22271E-06 19245   0.811E-03
   1 F= -.36133906E+03 E0= -.36133906E+03  d E =0.000000E+00
  in kB      -3.66202    -5.37985    -3.78619    -0.46306    -0.58106   -15.44217
  largest force 410.8 meV/Å
point 2
DAV:  12    -0.361434032851E+03    0.14072E-06   -0.91496E-06 23055   0.202E-02
   1 F= -.36143403E+03 E0= -.36143403E+03  d E =0.000000E+00
  in kB      -4.31001    -4.76373    -4.14518     0.05356    -0.03460    -4.57426
  largest force 89.5 meV/Å
point 3
DAV:  13    -0.361442788022E+03    0.14406E-05   -0.38936E-06 16320   0.134E-02
   1 F= -.36144279E+03 E0= -.36144279E+03  d E =0.000000E+00
  in kB      -4.81795    -5.03023    -4.43952     0.20159    -0.05473    -2.21715
  largest force 162.1 meV/Å
point 4
DAV:  11    -0.361446459936E+03    0.15113E-05   -0.12349E-05 26265   0.240E-02
   1 F= -.36144646E+03 E0= -.36144646E+03  d E =0.000000E+00
  in kB      -4.81477    -4.56332    -5.16270     0.20130     0.02761    -1.24064
  largest force 79.7 meV/Å
point 5
DAV:  10    -0.361447474254E+03    0.15459E-05   -0.12596E-05 24195   0.172E-02
   1 F= -.36144747E+03 E0= -.36144747E+03  d E =0.000000E+00
  in kB      -4.96869    -4.62371    -4.73429     0.22781    -0.14402    -1.33481
  largest force 49.3 meV/Å
point 6
DAV:   9    -0.361447822881E+03   -0.13749E-05   -0.16450E-05 22530   0.246E-02
   1 F= -.36144782E+03 E0= -.36144782E+03  d E =0.000000E+00
  in kB      -4.92891    -4.77567    -4.98145     0.17184     0.04187    -1.41051
  largest force 98.4 meV/Å
point 7
DAV:   9    -0.361447889039E+03   -0.81729E-06   -0.50000E-06 13695   0.132E-02
   1 F= -.36144789E+03 E0= -.36144789E+03  d E =0.000000E+00
  in kB      -4.83699    -4.84651    -4.96750     0.12179    -0.07076    -1.42168
  largest force 16.2 meV/Å
point 8
DAV:  11    -0.361448046338E+03    0.16520E-05   -0.91235E-07 12345   0.119E-02
   1 F= -.36144805E+03 E0= -.36144805E+03  d E =0.000000E+00
  in kB      -4.72976    -4.74366    -4.82205     0.16155    -0.08879    -1.21190
  largest force 29.2 meV/Å
point 9
DAV:   9    -0.361448144096E+03    0.15200E-05   -0.10347E-05 20940   0.150E-02
   1 F= -.36144814E+03 E0= -.36144814E+03  d E =0.000000E+00
  in kB      -4.73669    -4.76310    -4.91118     0.17507     0.00685    -1.28580
  largest force 59.9 meV/Å
point 10
DAV:  10    -0.361448303381E+03    0.68221E-06   -0.19236E-06 11925   0.123E-02
   1 F= -.36144830E+03 E0= -.36144830E+03  d E =0.000000E+00
  in kB      -4.85162    -4.79110    -4.97683     0.13843    -0.05174    -1.22150
  largest force 12.3 meV/Å
```

The last point's cell, positions and forces are:

```
  volume of cell :      462.61
      direct lattice vectors                 reciprocal lattice vectors
     3.294314551 -0.005400248 -0.003711672     0.303535639  0.000496418 -0.016383020
     0.005495865 -3.400533400 -0.001214290    -0.000468656 -0.294076521  0.011904775
    -2.226054555 -1.668098406-41.293666987    -0.000027269  0.000008603 -0.024215666

 POSITION                                       TOTAL-FORCE (eV/Angst)
 -----------------------------------------------------------------------------------
      1.20882     -2.73316    -15.73147         0.000641     -0.000978      0.000958
      1.02449     -2.74768    -20.22211        -0.000365      0.000098      0.000030
     -0.49977     -1.03446    -17.42260         0.000503      0.000765      0.000560
      1.19349     -3.21925    -15.16882         0.000069      0.001038     -0.001327
     -0.99044     -1.50513    -22.47040         0.000060      0.000077      0.000209
     -0.75966     -1.05368    -21.92636        -0.000286     -0.000219     -0.000280
      1.81127     -1.27018     -4.67555         0.000693      0.000009     -0.002853
      1.83974     -1.26908     -2.56613        -0.000252     -0.000005     -0.002243
     -0.32522     -4.63878    -40.78702         0.001490      0.000500     -0.000707
     -1.96076     -4.63682    -39.11321         0.000308      0.000040     -0.000277
     -0.31742     -2.93874    -39.04997         0.001153      0.000115      0.001161
     -1.96593     -2.93985    -37.52370        -0.000634      0.000089     -0.000144
      0.23142     -2.96792     -2.57242        -0.000511      0.000072     -0.002279
      0.13389     -2.96679     -4.55023         0.000872     -0.000072     -0.001064
      1.90209     -1.26976     -0.65331         0.001403     -0.000042      0.000515
      0.24839     -2.96702     -0.63023        -0.000787      0.000179     -0.000985
     -0.28471     -1.51114    -13.52328        -0.000677      0.001592      0.001776
     -0.69442     -1.49838    -17.97019        -0.000127     -0.000764     -0.001232
      0.56192     -3.22274    -24.15047        -0.000309      0.000215     -0.000368
      0.66893     -2.74782    -24.71263        -0.000049     -0.000039      0.000271
      0.35011     -3.18915    -28.45174        -0.000660     -0.000237     -0.000322
     -1.16618     -4.46052    -26.32242         0.000230     -0.002075     -0.003105
      0.81024     -3.21057    -19.68100         0.000503      0.000072     -0.000638
      1.50772     -3.16917    -10.76859        -0.002747      0.003661     -0.006478
      1.34329     -4.64689    -36.21408        -0.001321      0.000493     -0.002311
      0.11380     -2.97130     -6.45445         0.000332      0.000271     -0.000876
      0.26206     -2.86123    -29.11542        -0.000520      0.000191     -0.000880
     -1.18081     -1.50648    -26.91611        -0.001084      0.002036      0.002096
      1.40352     -2.77041    -11.39038         0.004466     -0.003322      0.005505
     -0.36414     -1.05041    -12.94463         0.002047     -0.001271     -0.001752
      1.75439     -2.97004     -5.57060        -0.004103     -0.000955      0.011529
      1.89407     -2.96950     -1.54503        -0.000853     -0.001226      0.002596
      0.18767     -1.26715     -3.56764        -0.000229     -0.002067      0.005443
     -0.30567     -4.63933    -37.50440         0.000532     -0.000317     -0.001384
     -1.96581     -2.93529    -40.44878        -0.003586     -0.000258     -0.002768
      0.01684     -1.26948     -7.92068         0.000038      0.001393      0.002992
     -0.28814     -2.95482    -34.43035         0.001912      0.000368     -0.002975
      1.40206     -1.33375    -32.09894         0.001848      0.000574      0.001606
 -----------------------------------------------------------------------------------
    total drift:                               -0.007468     -0.003825      0.012409
```

Step 2:

```
point 1
DAV:  25    -0.361300168844E+03   -0.11906E-05   -0.53907E-06 19905   0.973E-03
   1 F= -.36130017E+03 E0= -.36130017E+03  d E =0.000000E+00
  in kB      -3.17019    -6.10944    -2.52081    -0.30480    -0.73260   -18.36363
  largest force 409.9 meV/Å
point 2
DAV:  12    -0.361389318779E+03    0.11035E-05   -0.11571E-05 24780   0.195E-02
   1 F= -.36138932E+03 E0= -.36138932E+03  d E =0.000000E+00
  in kB      -4.36424    -4.79754    -3.79746    -0.02173     0.03127    -8.58774
  largest force 65.2 meV/Å
point 3
DAV:  12    -0.361413343586E+03   -0.57324E-06   -0.11665E-05 23070   0.256E-02
   1 F= -.36141334E+03 E0= -.36141334E+03  d E =0.000000E+00
  in kB      -4.70552    -4.83854    -4.29312     0.09563     0.03446    -4.96418
  largest force 53.0 meV/Å
point 4
DAV:  23    -0.361423668135E+03    0.79683E-06   -0.68671E-07 15765   0.938E-03
   1 F= -.36142367E+03 E0= -.36142367E+03  d E =0.000000E+00
  in kB      -4.98098    -4.57657    -4.98390     0.22110    -0.10008    -2.33748
  largest force 49.7 meV/Å
point 5
DAV:  12    -0.361426837555E+03   -0.62468E-06   -0.56030E-06 18105   0.218E-02
   1 F= -.36142684E+03 E0= -.36142684E+03  d E =0.000000E+00
  in kB      -4.99656    -4.55641    -4.72849     0.31777     0.01197    -1.31955
  largest force 71.7 meV/Å
point 6
DAV:  20    -0.361427238872E+03    0.12209E-05   -0.17256E-06 17940   0.778E-03
   1 F= -.36142724E+03 E0= -.36142724E+03  d E =0.000000E+00
  in kB      -4.72813    -4.52652    -4.41852     0.15838    -0.25944    -1.09049
  largest force 189.5 meV/Å
point 7
DAV:  15    -0.361427915331E+03    0.16702E-05   -0.30651E-06 19800   0.114E-02
   1 F= -.36142792E+03 E0= -.36142792E+03  d E =0.000000E+00
  in kB      -4.47441    -4.84203    -4.90183     0.04971     0.02909    -1.19494
  largest force 47.2 meV/Å
point 8
DAV:   9    -0.361428367613E+03   -0.41995E-06   -0.10703E-05 22200   0.213E-02
   1 F= -.36142837E+03 E0= -.36142837E+03  d E =0.000000E+00
  in kB      -4.70227    -4.67895    -4.65834     0.15106    -0.06896    -1.16631
  largest force 14.4 meV/Å
point 9
DAV:  10    -0.361428451382E+03    0.10635E-05   -0.34185E-06 12405   0.119E-02
   1 F= -.36142845E+03 E0= -.36142845E+03  d E =0.000000E+00
  in kB      -4.82082    -4.74612    -4.87299     0.18621    -0.06035    -0.97952
  largest force 14.6 meV/Å
```

The last point's cell, positions and forces are:

```
  volume of cell :      468.85
      direct lattice vectors                 reciprocal lattice vectors
     3.293722169 -0.005017060 -0.003710764     0.303572365  0.000462964 -0.032148101
     0.005076740 -3.401613159 -0.001047272    -0.000434563 -0.293982432  0.011748828
    -4.428520902 -1.665652186-41.842212825    -0.000026911  0.000007317 -0.023896753

 POSITION                                       TOTAL-FORCE (eV/Angst)
 -----------------------------------------------------------------------------------
      0.39934     -2.73701    -15.93739         0.000865     -0.000557      0.000892
     -0.06379     -2.74460    -20.47852         0.000023      0.000030      0.000364
     -1.43898     -1.04183    -17.65891         0.000524     -0.000184     -0.000093
      0.39440     -3.22110    -15.37297         0.000075      0.000378     -0.000583
     -2.19596     -1.50470    -22.74934         0.000685      0.001234      0.001656
     -1.95358     -1.05788    -22.20653        -0.000525     -0.001389     -0.001422
      1.79796     -1.26806     -4.68213         0.000140      0.000097      0.000770
      1.82292     -1.26732     -2.57200        -0.001177     -0.000064     -0.001524
     -2.55657     -4.63471    -41.34181         0.003330     -0.000150     -0.000158
     -0.90243     -4.63799    -39.67189         0.001046     -0.000063      0.000667
     -2.55154     -2.93391    -39.60433         0.000538     -0.000504      0.001268
     -0.90644     -2.93968    -38.08148         0.000363     -0.000516      0.000423
      0.20816     -2.96663     -2.57850         0.001253     -0.000388     -0.000322
      0.12539     -2.96575     -4.55540         0.000978     -0.000007     -0.001190
      1.87259     -1.26790     -0.65952         0.001787      0.000164      0.000741
      0.22213     -2.96586     -0.63665        -0.000965     -0.000186      0.001726
     -0.99388     -1.51471    -13.70637        -0.000757      0.001428      0.002062
     -1.65015     -1.49887    -18.20614         0.000310      0.000016      0.000028
     -0.75657     -3.22612    -24.46702         0.000128      0.000159     -0.000986
     -0.66952     -2.74899    -25.03066         0.000737     -0.000246      0.000420
     -1.08110     -3.19565    -28.84772         0.001962     -0.000100     -0.001121
     -2.56315     -4.46141    -26.67860         0.001763      0.000679      0.000562
     -0.25026     -3.21816    -19.93650         0.000305     -0.000120     -0.000064
      0.90309     -3.17707    -10.91365        -0.000548      0.000670     -0.000897
     -0.89617     -4.64124    -36.76752        -0.003455     -0.000684     -0.004903
      0.10708     -2.96874     -6.45912        -0.000416     -0.000199     -0.001496
     -1.17444     -2.85290    -29.50282         0.003165     -0.000153      0.000593
     -2.61984     -1.50812    -27.26866         0.001152     -0.000728     -0.001539
      0.84261     -2.77581    -11.53915         0.002055     -0.000546      0.001817
     -1.01482     -1.04991    -13.12602         0.001507     -0.001581     -0.001307
      1.74850     -2.96843     -5.57558        -0.013850     -0.000034      0.004685
      1.86863     -2.96826     -1.55118        -0.001678      0.000127      0.001822
      0.17201     -1.26548     -3.57351        -0.007689      0.000815      0.001472
     -2.54502     -4.63500    -38.05865         0.003684      0.000734      0.005329
     -4.19905     -2.93123    -41.00363        -0.002196      0.001467     -0.003002
     -0.00159     -1.26671     -7.92615        -0.001842      0.000671      0.002618
     -2.54581     -2.94779    -34.97983         0.004008     -0.000414     -0.011037
     -0.87523     -1.32120    -32.64966         0.002715      0.000148      0.001727
 -----------------------------------------------------------------------------------
    total drift:                               -0.010920     -0.000116      0.000768
```

The table follows the longest of each kind of bond that the unstrained crystal has, which are the contacts within 1.2 times an atom's nearest distance and under 1 Å longer than the sum of the covalent radii, or else under 1.1 times that sum, counting only a cation's distances to anions. Together, the steps are:

| strain (%) | stress (GPa) | energy (meV/atom) | volume (Å³/atom) | space group | longest Pb–H (Å) | longest Ti–H (Å) | longest Y–H (Å) |
| --- | --- | --- | --- | --- | --- | --- | --- |
| 0.00 | 0.007 | 0.00 | 12.130 | P1 | 2.247 | 2.050 | 2.397 |
| 5.33 | 0.122 | 0.23 | 12.174 | P1 | 2.248 | 2.052 | 2.401 |
| 10.69 | 0.098 | 0.76 | 12.338 | P1 | 2.250 | 2.052 | 2.399 |

In the relaxed steps the other five stresses stay within 0.011 GPa of the unstrained cell's. The first step's rise in stress over its strain is 2.2 GPa. The work of a step is the mean of stress times volume at its two ends, times its logarithmic strain, summed over the components. Up to step 1 that comes to 0.3 meV per atom, against a rise in energy of 0.2.

The highest stress is 0.12 GPa, at step 1, so the peak lies at a strain between 0.0 and 10.7%. If the curve bends downwards, no step rises by more than the one before it, so the peak is at most 2 × 0.122 − 0.007 = 0.24 GPa. The strength is then 0.12 to 0.24 GPa. At step 2 the bond that has stretched most in proportion, which need not be the longest, is Ti–H, from 1.92 Å at rest to 1.96.

### All the loads

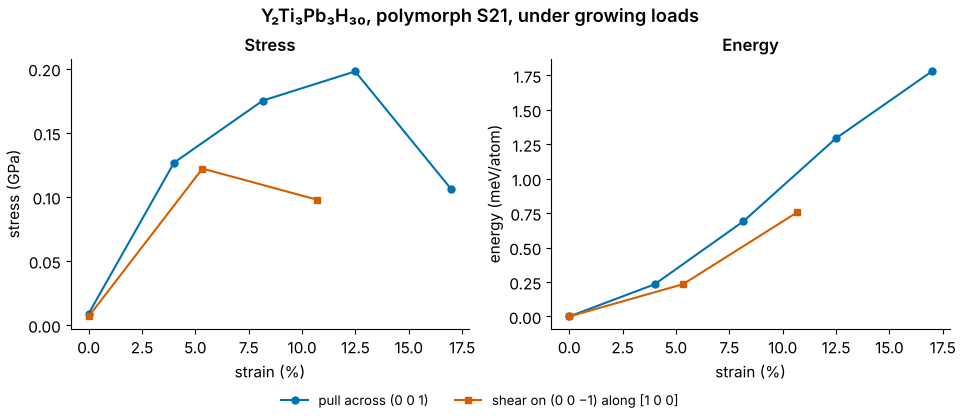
The stress (left) and the energy (right) of polymorph S21 along each load, with the other strains and the atoms relaxed at every step. A curve's peak, which lies near its highest point, is its ideal strength.

This structure's mechanical stability is undecided, so a strain that broke its symmetry might meet no resistance. These strengths are for a perfect crystal at 0 K, with its symmetry kept, and along these loads alone. The weakest direction may be another, and vibrations and flaws would lower them all. Their ranges come from the steps' size alone, and leave out the k-mesh and the functional's error.

## Powder patterns and thermal motion of polymorph S21

DFT here is VASP in r²SCAN+rVV10.

The phonons here are calculated in the learned interatomic potential that was used for the structure search.

A powder pattern is how a laboratory would recognise the phase. The lines' places follow from the cell by Bragg's law, λ = 2d sin θ, and their strengths from the structure factor F = Σ f·exp(−2π² g·U·g)·exp(2πi g·r), summed over the atoms. Here g is the reciprocal vector of length 1/d, r an atom's place, U its tensor of mean square displacements, and f its scattering strength. For X-rays f starts at the atomic number and falls with sin θ/λ, and for neutrons it's a fixed length, which doesn't grow with the atomic number. Both come from standard tables for neutral, natural atoms. The wavelength is set to λ = 1.5406 Å (copper Kα₁) throughout.

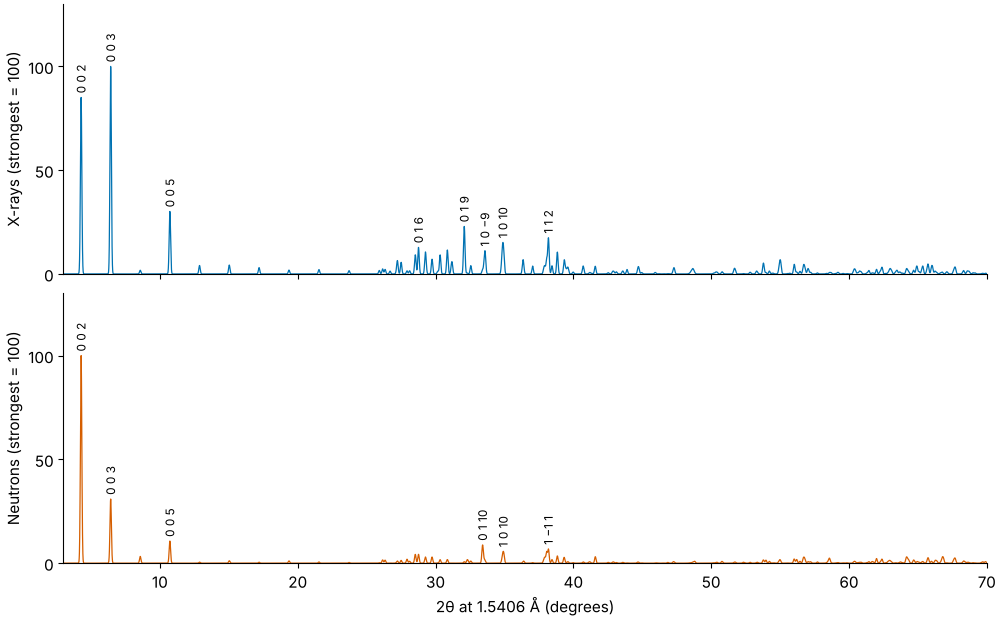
The calculated powder pattern of S21, for X-rays (top) and neutrons (bottom). Lines are given a full width of 0.12°, and some strong peaks are labelled, in the conventional cell of S21, by the reflection that adds the most at their top.

### Polymorph S21

DFT's static cell, in P1, has a = 3.281, b = 3.407 and c = 41.254 Å, with α = 87.7°, β = 89.9° and γ = 90.0°. No thermal expansion could be calculated for it, so that cell is used, and a warm sample's lines would shift.

Its harmonic phonons in the learned potential aren't all real as interpolated, so no thermal factors are applied, and the lines at high angles are too strong.

#### The strongest X-ray line, worked through

For 0 0 3, d = 13.7401 Å, so 2θ = 6.43° and sin θ/λ = 0.0364 per Å. Each element's sum is over its atoms in the calculated cell of 38, and holds their phases.

| Element | f (electrons) | Sum, real part | Imaginary part |
| --- | --- | --- | --- |
| H | 0.98 | 5.854 | 0.599 |
| Ti | 21.54 | −0.110 | −2.204 |
| Y | 38.35 | 0.749 | 1.371 |
| Pb | 81.31 | −2.362 | −0.431 |

Adding f times each sum gives |F| = 162.6 electrons. The line's strength is |F|² times the number of equivalent reflections, 2, times the Lorentz and polarisation factor (1 + cos²2θ)/(sin²θ·cos θ) = 633.4. Neutrons have the same form without the factor 1 + cos²2θ.

#### Lines

From 2θ = 3.1° to 70°, 126 distinct reflections reach 1% of the strongest for X-rays or for neutrons. Reflections that overlap are listed apart.

| h k l | d (Å) | 2θ (°) | Equivalents | X-ray F (electrons) | X-ray strength (strongest = 100) | Neutron F (fm) | Neutron strength (strongest = 100) |
| --- | --- | --- | --- | --- | --- | --- | --- |
| 0 0 2 | 20.6102 | 4.28 | 2 | 99.8 | 85.0 | 47.7 | 100.0 |
| 0 0 3 | 13.7401 | 6.43 | 2 | 162.6 | 100.0 | 39.7 | 30.9 |
| 0 0 4 | 10.3051 | 8.57 | 2 | 28.9 | 1.8 | 17.2 | 3.2 |
| 0 0 5 | 8.2441 | 10.72 | 2 | 149.3 | 30.1 | 38.8 | 10.7 |
| 0 0 6 | 6.8701 | 12.88 | 2 | 66.1 | 4.1 | 9.9 | 0.5 |
| 0 0 7 | 5.8886 | 15.03 | 2 | 79.4 | 4.3 | 17.9 | 1.2 |
| 0 0 8 | 5.1525 | 17.20 | 2 | 76.8 | 3.1 | 12.7 | 0.4 |
| 0 0 9 | 4.5800 | 19.36 | 2 | 67.7 | 1.9 | 22.3 | 1.1 |
| 0 0 10 | 4.1220 | 21.54 | 2 | 80.5 | 2.1 | 17.8 | 0.6 |
| 0 0 11 | 3.7473 | 23.72 | 2 | 77.5 | 1.6 | 15.0 | 0.3 |
| 0 0 12 | 3.4350 | 25.92 | 2 | 87.2 | 1.7 | 13.5 | 0.2 |
| 0 1 0 | 3.4038 | 26.16 | 2 | 74.2 | 1.2 | 25.1 | 0.8 |
| 0 1 1 | 3.4035 | 26.16 | 2 | 75.4 | 1.2 | 25.1 | 0.8 |
| 0 1 −1 | 3.3811 | 26.34 | 2 | 72.5 | 1.1 | 24.5 | 0.7 |
| 0 1 2 | 3.3803 | 26.34 | 2 | 70.6 | 1.1 | 24.3 | 0.7 |
| 0 1 −3 | 3.2733 | 27.22 | 2 | 108.7 | 2.3 | 15.4 | 0.3 |
| 0 1 4 | 3.2715 | 27.24 | 2 | 107.0 | 2.3 | 15.9 | 0.3 |
| 1 0 −1 | 3.2701 | 27.25 | 2 | 75.9 | 1.1 | 15.1 | 0.3 |
| 1 0 2 | 3.2412 | 27.50 | 2 | 125.7 | 3.1 | 27.1 | 0.8 |
| 1 0 −2 | 3.2392 | 27.51 | 2 | 116.1 | 2.6 | 21.8 | 0.5 |
| 0 0 13 | 3.1708 | 28.12 | 2 | 90.8 | 1.5 | 28.9 | 0.9 |
| 1 0 4 | 3.1282 | 28.51 | 2 | 142.5 | 3.7 | 42.8 | 1.9 |
| 1 0 −4 | 3.1245 | 28.54 | 2 | 183.5 | 6.0 | 49.3 | 2.5 |
| 0 1 −5 | 3.1025 | 28.75 | 2 | 191.8 | 6.5 | 45.8 | 2.2 |
| 0 1 6 | 3.1000 | 28.78 | 2 | 193.6 | 6.6 | 46.4 | 2.2 |
| 1 0 5 | 3.0505 | 29.25 | 2 | 198.7 | 6.7 | 44.1 | 1.9 |
| 1 0 −5 | 3.0463 | 29.29 | 2 | 166.8 | 4.7 | 35.7 | 1.3 |
| 0 1 −6 | 3.0023 | 29.73 | 2 | 150.6 | 3.7 | 40.1 | 1.6 |
| 0 1 7 | 2.9997 | 29.76 | 2 | 148.1 | 3.6 | 39.3 | 1.5 |
| 0 0 14 | 2.9443 | 30.33 | 2 | 241.1 | 9.2 | 42.3 | 1.7 |
| 0 1 −7 | 2.8968 | 30.84 | 2 | 196.9 | 5.9 | 31.2 | 0.9 |
| 0 1 8 | 2.8941 | 30.87 | 2 | 201.0 | 6.1 | 32.3 | 0.9 |
| 1 0 7 | 2.8686 | 31.15 | 2 | 142.1 | 3.0 | 5.0 | 0.0 |
| 1 0 −7 | 2.8637 | 31.21 | 2 | 160.5 | 3.8 | 5.0 | 0.0 |
| 0 1 −8 | 2.7889 | 32.07 | 2 | 294.1 | 12.1 | 20.0 | 0.3 |
| 0 1 9 | 2.7862 | 32.10 | 2 | 292.8 | 12.0 | 21.2 | 0.4 |
| 1 0 8 | 2.7701 | 32.29 | 2 | 57.0 | 0.4 | 38.1 | 1.2 |
| 0 0 15 | 2.7480 | 32.56 | 2 | 172.1 | 4.0 | 35.2 | 1.0 |
| 0 1 −9 | 2.6808 | 33.40 | 2 | 94.7 | 1.1 | 77.0 | 4.6 |
| 0 1 10 | 2.6781 | 33.43 | 2 | 87.3 | 1.0 | 77.3 | 4.6 |
| 1 0 9 | 2.6698 | 33.54 | 2 | 208.4 | 5.5 | 39.3 | 1.2 |
| 1 0 −9 | 2.6647 | 33.61 | 2 | 252.9 | 8.1 | 31.0 | 0.7 |
| 0 0 16 | 2.5763 | 34.79 | 2 | 145.9 | 2.5 | 24.0 | 0.4 |
| 0 1 −10 | 2.5743 | 34.82 | 2 | 140.1 | 2.3 | 27.4 | 0.5 |
| 0 1 11 | 2.5716 | 34.86 | 2 | 145.0 | 2.5 | 25.2 | 0.5 |
| 1 0 10 | 2.5696 | 34.89 | 2 | 277.5 | 9.0 | 67.8 | 3.3 |
| 1 0 −10 | 2.5646 | 34.96 | 2 | 242.4 | 6.8 | 70.0 | 3.5 |
| 1 0 11 | 2.4710 | 36.33 | 2 | 105.1 | 1.2 | 19.3 | 0.2 |
| 0 1 −11 | 2.4706 | 36.33 | 2 | 168.0 | 3.0 | 4.1 | 0.0 |
| 0 1 12 | 2.4680 | 36.37 | 2 | 165.1 | 2.9 | 6.8 | 0.0 |
| 0 0 17 | 2.4247 | 37.05 | 2 | 192.7 | 3.8 | 19.2 | 0.2 |
| 1 0 12 | 2.3750 | 37.85 | 2 | 144.5 | 2.0 | 44.7 | 1.2 |
| 1 0 −12 | 2.3702 | 37.93 | 2 | 169.6 | 2.8 | 46.3 | 1.3 |
| 1 −1 0 | 2.3623 | 38.06 | 2 | 110.0 | 1.2 | 40.8 | 1.0 |
| 1 1 1 | 2.3623 | 38.06 | 2 | 115.4 | 1.3 | 36.2 | 0.8 |
| 1 1 0 | 2.3622 | 38.06 | 2 | 149.3 | 2.1 | 52.3 | 1.7 |
| −1 1 1 | 2.3620 | 38.07 | 2 | 154.5 | 2.3 | 53.5 | 1.8 |
| 1 −1 1 | 2.3549 | 38.19 | 2 | 227.2 | 4.9 | 55.9 | 1.9 |
| 1 1 2 | 2.3546 | 38.19 | 2 | 228.7 | 5.0 | 48.2 | 1.4 |
| 1 1 −1 | 2.3544 | 38.20 | 2 | 196.2 | 3.7 | 52.2 | 1.7 |
| −1 1 2 | 2.3540 | 38.20 | 2 | 194.6 | 3.6 | 52.9 | 1.7 |
| 1 −1 2 | 2.3399 | 38.44 | 2 | 114.1 | 1.2 | 29.0 | 0.5 |
| 1 1 3 | 2.3395 | 38.45 | 2 | 109.8 | 1.1 | 33.9 | 0.7 |
| 1 −1 3 | 2.3179 | 38.82 | 2 | 153.6 | 2.2 | 33.7 | 0.7 |
| 1 1 4 | 2.3173 | 38.83 | 2 | 156.3 | 2.2 | 34.9 | 0.7 |
| 1 1 −3 | 2.3167 | 38.84 | 2 | 185.7 | 3.2 | 45.7 | 1.2 |
| −1 1 4 | 2.3160 | 38.85 | 2 | 187.6 | 3.2 | 40.1 | 0.9 |
| 1 −1 4 | 2.2894 | 39.32 | 2 | 158.8 | 2.3 | 32.5 | 0.6 |
| 1 1 5 | 2.2887 | 39.34 | 2 | 156.0 | 2.2 | 34.1 | 0.7 |
| 1 1 −4 | 2.2879 | 39.35 | 2 | 120.2 | 1.3 | 26.0 | 0.4 |
| −1 1 5 | 2.2870 | 39.37 | 2 | 116.4 | 1.2 | 25.7 | 0.4 |
| 1 0 13 | 2.2823 | 39.45 | 2 | 148.1 | 1.9 | 15.7 | 0.1 |
| 0 1 −13 | 2.2749 | 39.58 | 2 | 135.1 | 1.6 | 24.3 | 0.3 |
| 0 1 14 | 2.2725 | 39.63 | 2 | 134.9 | 1.6 | 26.4 | 0.4 |
| 1 −1 6 | 2.2160 | 40.68 | 2 | 112.4 | 1.0 | 15.2 | 0.1 |
| 1 1 7 | 2.2149 | 40.70 | 2 | 112.7 | 1.1 | 16.8 | 0.2 |
| 1 1 −6 | 2.2139 | 40.72 | 2 | 113.5 | 1.1 | 15.3 | 0.1 |
| −1 1 7 | 2.2128 | 40.74 | 2 | 111.9 | 1.0 | 20.9 | 0.2 |
| 0 0 19 | 2.1695 | 41.59 | 2 | 201.5 | 3.2 | 74.5 | 2.9 |
| 1 0 15 | 2.1088 | 42.85 | 2 | 119.1 | 1.0 | 30.1 | 0.4 |
| 0 0 20 | 2.0610 | 43.89 | 2 | 175.0 | 2.1 | 14.6 | 0.1 |
| 1 −1 10 | 2.0266 | 44.68 | 2 | 130.4 | 1.1 | 18.4 | 0.2 |
| 1 1 11 | 2.0253 | 44.71 | 2 | 131.5 | 1.2 | 12.3 | 0.1 |
| 1 1 −12 | 1.9202 | 47.30 | 2 | 143.8 | 1.2 | 24.0 | 0.2 |
| −1 1 13 | 1.9189 | 47.34 | 2 | 145.8 | 1.3 | 19.9 | 0.2 |
| 1 −1 15 | 1.7684 | 51.65 | 2 | 146.8 | 1.0 | 23.1 | 0.2 |
| 1 1 16 | 1.7671 | 51.69 | 2 | 148.1 | 1.1 | 18.9 | 0.1 |
| 0 2 1 | 1.7033 | 53.78 | 2 | 288.7 | 3.7 | 59.7 | 1.2 |
| 0 2 0 | 1.7019 | 53.82 | 2 | 161.4 | 1.1 | 27.9 | 0.3 |
| 0 2 2 | 1.7018 | 53.83 | 2 | 150.8 | 1.0 | 26.3 | 0.2 |
| 1 −1 17 | 1.6701 | 54.93 | 2 | 195.1 | 1.6 | 33.5 | 0.4 |
| 1 1 18 | 1.6689 | 54.98 | 2 | 198.5 | 1.7 | 31.6 | 0.3 |
| 1 1 −17 | 1.6677 | 55.02 | 2 | 236.3 | 2.3 | 20.0 | 0.1 |
| −1 1 18 | 1.6665 | 55.06 | 2 | 238.9 | 2.4 | 24.0 | 0.2 |
| 2 0 0 | 1.6405 | 56.01 | 2 | 271.5 | 3.0 | 69.7 | 1.5 |
| 2 0 1 | 1.6393 | 56.05 | 2 | 205.2 | 1.7 | 39.7 | 0.5 |
| 2 0 −2 | 1.6351 | 56.21 | 2 | 125.5 | 0.6 | 60.4 | 1.1 |
| 1 −1 18 | 1.6229 | 56.67 | 2 | 221.3 | 1.9 | 62.6 | 1.2 |
| 1 1 19 | 1.6217 | 56.72 | 2 | 218.4 | 1.9 | 63.6 | 1.3 |
| 1 1 −18 | 1.6206 | 56.76 | 2 | 192.5 | 1.4 | 51.2 | 0.8 |
| −1 1 19 | 1.6194 | 56.81 | 2 | 187.8 | 1.4 | 55.2 | 0.9 |
| 0 1 −22 | 1.6142 | 57.01 | 2 | 197.2 | 1.5 | 34.5 | 0.4 |
| 0 1 23 | 1.6128 | 57.06 | 2 | 197.2 | 1.5 | 38.6 | 0.5 |
| −1 1 20 | 1.5738 | 58.61 | 2 | 42.6 | 0.1 | 58.7 | 1.0 |
| 1 1 −20 | 1.5309 | 60.42 | 2 | 172.8 | 1.0 | 37.2 | 0.4 |
| −1 1 21 | 1.5298 | 60.47 | 2 | 173.9 | 1.0 | 35.0 | 0.3 |
| 1 0 24 | 1.5229 | 60.77 | 2 | 190.9 | 1.2 | 33.2 | 0.3 |
| 0 2 −13 | 1.4750 | 62.96 | 2 | 194.5 | 1.2 | 43.2 | 0.5 |
| 0 2 15 | 1.4737 | 63.03 | 2 | 196.9 | 1.2 | 39.3 | 0.4 |
| 1 2 −8 | 1.4356 | 64.90 | 2 | 195.4 | 1.1 | 11.0 | 0.0 |
| −1 2 10 | 1.4347 | 64.94 | 2 | 202.8 | 1.2 | 18.9 | 0.1 |
| 2 0 −14 | 1.4318 | 65.09 | 2 | 190.4 | 1.0 | 40.4 | 0.4 |
| 2 1 −7 | 1.4269 | 65.35 | 2 | 203.5 | 1.2 | 28.1 | 0.2 |
| −2 1 8 | 1.4265 | 65.37 | 2 | 205.6 | 1.2 | 35.7 | 0.3 |
| 1 0 −26 | 1.4264 | 65.37 | 2 | 191.2 | 1.0 | 23.4 | 0.1 |
| 1 −2 9 | 1.4201 | 65.70 | 2 | 229.0 | 1.5 | 59.1 | 0.9 |
| 1 2 −9 | 1.4193 | 65.74 | 2 | 202.6 | 1.2 | 54.2 | 0.7 |
| 1 2 11 | 1.4193 | 65.74 | 2 | 227.0 | 1.5 | 50.4 | 0.6 |
| −1 2 11 | 1.4184 | 65.79 | 2 | 197.0 | 1.1 | 56.4 | 0.8 |
| 2 −1 8 | 1.4147 | 65.98 | 2 | 216.5 | 1.3 | 39.5 | 0.4 |
| 2 1 9 | 1.4144 | 66.00 | 2 | 216.9 | 1.3 | 35.3 | 0.3 |
| 2 1 −8 | 1.4133 | 66.05 | 2 | 219.9 | 1.4 | 7.0 | 0.0 |
| −2 1 9 | 1.4129 | 66.07 | 2 | 217.5 | 1.3 | 6.7 | 0.0 |
| 2 −1 9 | 1.4000 | 66.76 | 2 | 124.9 | 0.4 | 71.2 | 1.2 |
| 2 1 10 | 1.3997 | 66.78 | 2 | 120.1 | 0.4 | 66.4 | 1.1 |
| −2 1 10 | 1.3981 | 66.87 | 2 | 22.4 | 0.0 | 67.4 | 1.1 |

### Limits

Texture, absorption, anomalous scattering and diffuse scattering are left out. The peaks' angles have no error bar, since the learned potential's relaxed structure is too far from DFT's for their lines to be compared. No thermal factors or expansion could be calculated for S21, since too many of its interpolated phonons in the learned potential are imaginary. Ordinary hydrogen gives neutrons a large incoherent background, and the deuteride's strengths would differ.

## Electron–phonon coupling and superconductivity of Y2Ti3Pb3H30 in polymorph S21

Structure: S21 (P1), 38 atoms

Phonons scatter a metal's electrons between states at the Fermi level, and the strength λ of that scattering sets their extra mass and whether they pair. It is λ = N Σ ⟨|∂H/∂q|²⟩/ω², summed over the modes of a supercell, where N is its density of states for one spin, q is a mode's mass-weighted amplitude, and the mean is over pairs of states at the Fermi level.

The modes are sorted by frequency into groups. A group's modes are displaced together, each by A/ω with a random sign, so that the mean square change ΔH of the Hamiltonian is A² times the group's sum, apart from cross terms that average out over patterns of signs. A is set so that no atom moves by more than 0.04 Å. VASP calculates each arrangement forward and reversed. Its Hamiltonian is rebuilt among the states at rest within 2 eV of the Fermi level, from its levels and the overlaps of the smooth orbitals, and ΔH is half the difference of the two.

Gaussians stand for the Fermi surface, and their width is their standard deviation. S is the weighted sum of |ΔH|² over pairs of different states, and P their weight. Pairs that lie too close in wave vector for the supercell to tell apart have the rest of the weight, n² − P, where n is the mesh's own density of states. They take D, the variance of the states' own shifts. So the mean square is [S + (n² − P) D]/n², or S/P where P exceeds n².

The modes are those of the learned potential PET-MAD. The same runs correct their stiffness: r is DFT's restoring work on a group, −Σ F·u over the atoms' forces and displacements, over the potential's, which is A² for each mode. A group's coupling is then λ = N × mean square/(A² r), and its frequency is the potential's times √r.

### The density of states

The electron density of the primitive cell of 38 atoms was converged on a mesh of 8×7×1, in r²SCAN+rVV10:

```
ENCUT = 500
EDIFF = 3.8e-06
NBANDS = 103
ISMEAR = 0
SIGMA = 0.15
METAGGA = R2SCAN
LUSE_VDW = True
BPARAM = 11.95
CPARAM = 0.0093
ISYM = -1
```

```
       N       E                     dE             d eps       ncg     rms          rms(c)
DAV:   1    -0.371323831390E+03   -0.37132E+03   -0.80188E+01 10815   0.286E+01    0.181E+01
DAV:   2    -0.388182193199E+03   -0.16858E+02   -0.47960E+02  9780   0.731E+01    0.312E+01
DAV:   3    -0.370351499333E+03    0.17831E+02   -0.23685E+02  9705   0.532E+01    0.163E+01
DAV:   4    -0.363408873147E+03    0.69426E+01   -0.96928E+00 10140   0.130E+01    0.936E+00
DAV:   5    -0.361728164206E+03    0.16807E+01   -0.48609E+00 10545   0.836E+00    0.376E+00
DAV:   6    -0.361940868432E+03   -0.21270E+00   -0.48428E+00 10890   0.833E+00    0.483E+00
DAV:   7    -0.361545174210E+03    0.39569E+00   -0.98569E-01  9615   0.498E+00    0.172E+00
DAV:   8    -0.361516683751E+03    0.28490E-01   -0.25136E-01 10230   0.211E+00    0.890E-01
DAV:   9    -0.361496990856E+03    0.19693E-01   -0.20801E-01  9780   0.165E+00    0.792E-01
DAV:  10    -0.361494315159E+03    0.26757E-02   -0.20467E-01  9630   0.221E+00    0.129E+00
DAV:  11    -0.361464483675E+03    0.29831E-01   -0.35224E-02  9585   0.573E-01    0.843E-01
DAV:  12    -0.361456423970E+03    0.80597E-02   -0.63741E-03  9555   0.300E-01    0.918E-01
DAV:  13    -0.361424919573E+03    0.31504E-01   -0.34916E-02  9330   0.748E-01    0.446E-01
DAV:  14    -0.361413440473E+03    0.11479E-01   -0.12702E-02  9480   0.456E-01    0.563E-01
DAV:  15    -0.361402842036E+03    0.10598E-01   -0.36606E-03  9345   0.258E-01    0.607E-01
DAV:  16    -0.361384168430E+03    0.18674E-01   -0.15252E-02  8940   0.618E-01    0.198E-01
DAV:  17    -0.361375544054E+03    0.86244E-02   -0.36877E-03  8940   0.276E-01    0.189E-01
DAV:  18    -0.361366692025E+03    0.88520E-02   -0.30196E-03  9765   0.322E-01    0.125E-01
DAV:  19    -0.361359482828E+03    0.72092E-02   -0.30364E-03  9225   0.270E-01    0.995E-02
DAV:  20    -0.361356635992E+03    0.28468E-02   -0.33351E-03  9705   0.281E-01    0.369E-02
DAV:  21    -0.361355605940E+03    0.10301E-02   -0.20960E-03  9390   0.225E-01    0.563E-02
DAV:  22    -0.361355259253E+03    0.34669E-03   -0.27793E-03  8715   0.210E-01    0.600E-02
DAV:  23    -0.361355136349E+03    0.12290E-03   -0.11950E-03  9300   0.928E-02    0.313E-02
DAV:  24    -0.361355104317E+03    0.32033E-04   -0.15153E-04  7830   0.348E-02    0.271E-02
DAV:  25    -0.361354902540E+03    0.20178E-03   -0.67989E-05  8445   0.515E-02    0.232E-02
DAV:  26    -0.361354609019E+03    0.29352E-03   -0.91093E-05  6825   0.615E-02    0.202E-02
DAV:  27    -0.361354413970E+03    0.19505E-03   -0.14735E-04  7110   0.683E-02    0.241E-02
DAV:  28    -0.361354305475E+03    0.10850E-03   -0.18896E-04  7185   0.852E-02    0.239E-02
DAV:  29    -0.361354319543E+03   -0.14069E-04   -0.25956E-04  7365   0.393E-02    0.260E-02
DAV:  30    -0.361354319445E+03    0.98804E-07   -0.43730E-05  7020   0.203E-02    0.251E-02
DAV:  31    -0.361354311295E+03    0.81500E-05   -0.63654E-06  6555   0.111E-02    0.188E-02
DAV:  32    -0.361354290308E+03    0.20987E-04   -0.13776E-05  6315   0.187E-02    0.103E-02
DAV:  33    -0.361354288432E+03    0.18756E-05   -0.17972E-05  6435   0.105E-02
   1 F= -.36135429E+03 E0= -.36131835E+03  d E =-.718838E-01
 E-fermi :   1.2409
```

With that density and the kinetic-energy density held, the levels were found again on a mesh of 15×15×2, where the electrons fill them to 1.2187 eV. That mesh gives:

| Gaussians' width (eV) | States per eV, spin and cell at the Fermi level |
| --- | --- |
| 0.05 | 3.2977 |
| 0.1 | 3.1371 |
| 0.15 | 3.0296 |
| 0.2 | 2.9932 |
| 0.3 | 2.9753 |

With Gaussians of 0.1 eV, from −1 to +1 eV about the Fermi level in steps of 0.05 eV, it is:

```
2.078 2.305 2.402 2.357 2.252 2.157 2.083 2.021 1.988 2.015 2.109 2.239 2.360 2.448 2.520 2.603 2.715 2.850 2.986 3.092 3.137 3.106 3.022 2.962 3.005 3.167 3.375 3.534 3.606 3.624 3.647 3.714 3.832 4.000 4.223 4.480 4.699 4.803 4.780 4.694 4.629
```

λ and the Sommerfeld coefficient take the density of states at 0.05 eV, 0.174 per eV and atom, the narrowest width that agrees within a tenth with the 0.184 of the carriers' calculation, which interpolates the bands and smears them as at 300 K. Their difference is taken as its error, which that choice keeps under a tenth.

### The main supercell, of 152 atoms

Its vectors are 6.81, 7.39 and 41.25 Å long. The potential's phonons, in THz, are:

```
1.27i 0.93i 0.93i 0.61i 0.36 0.36 0.49 0.62 0.66 0.75 0.82 0.93 0.96 1.05 1.27 1.30
1.34 1.34 1.36 1.36 1.38 1.40 1.40 1.50 1.50 1.59 1.65 1.77 1.77 1.80 1.85 1.89
1.93 1.93 1.96 1.96 1.96 2.04 2.04 2.13 2.31 2.35 2.36 2.36 2.45 2.45 2.50 2.51
2.51 2.52 2.52 2.56 2.56 2.57 2.64 2.64 2.73 2.75 2.82 2.85 2.87 2.87 2.87 2.98
2.98 3.01 3.02 3.02 3.10 3.18 3.24 3.27 3.28 3.28 3.29 3.31 3.35 3.35 3.41 3.43
3.43 3.50 3.50 3.53 3.57 3.61 3.63 3.67 3.71 3.71 3.73 3.73 3.79 3.80 3.87 3.87
3.92 3.92 3.92 3.97 3.97 4.01 4.01 4.04 4.13 4.16 4.20 4.23 4.23 4.23 4.24 4.24
4.31 4.33 4.33 4.39 4.41 4.41 4.41 4.46 4.46 4.50 4.53 4.53 4.60 4.64 4.64 4.65
4.71 4.71 4.71 4.72 4.74 4.74 4.75 4.75 4.81 4.83 4.83 4.88 4.91 4.91 4.92 5.01
5.01 5.03 5.03 5.09 5.10 5.10 5.11 5.12 5.13 5.13 5.16 5.16 5.19 5.21 5.21 5.21
5.24 5.29 5.29 5.29 5.31 5.31 5.34 5.34 5.42 5.42 5.42 5.43 5.44 5.44 5.53 5.53
5.53 5.63 5.63 5.65 5.67 5.69 5.69 5.71 5.80 5.83 5.88 5.90 5.94 5.96 5.97 5.97
6.07 6.14 6.16 6.16 6.30 6.30 6.33 6.39 6.45 6.45 6.45 6.52 6.52 6.52 6.62 6.63
6.69 6.70 6.78 6.78 6.81 6.81 6.83 6.83 6.96 6.96 7.02 7.10 7.10 7.18 7.23 7.23
7.25 7.29 7.29 7.47 7.51 7.51 7.61 7.66 7.69 7.75 7.80 7.80 7.81 7.81 7.83 7.83
7.97 8.06 8.26 8.30 8.37 8.42 8.42 8.43 8.48 8.52 8.57 8.62 8.62 8.64 8.65 8.74
8.77 8.77 8.91 9.12 9.16 9.16 9.23 9.36 9.45 9.48 9.57 9.62 9.62 9.83 9.83 10.07
10.64 13.53 13.53 14.72 17.19 18.14 18.14 18.48 18.98 19.03 19.27 19.27 19.48 19.54 20.55 22.19
22.30 22.39 22.42 22.48 22.89 22.89 22.94 22.94 23.48 23.48 23.54 23.54 23.92 23.92 24.07 26.37
26.60 26.60 26.64 26.64 27.10 27.40 27.46 27.70 28.29 28.51 28.61 28.61 28.82 28.87 28.87 29.18
29.28 29.31 29.45 29.45 29.69 29.79 29.91 29.92 30.02 30.35 30.41 30.41 30.47 30.47 30.65 30.73
31.07 31.07 31.10 31.44 31.44 31.50 31.98 32.27 32.27 32.28 32.43 32.43 32.47 32.47 32.56 32.76
33.01 33.17 33.21 33.51 33.51 33.62 33.62 33.66 33.71 33.80 33.87 33.87 34.36 34.42 34.42 34.69
34.69 34.74 34.92 35.11 35.62 36.28 36.30 36.33 36.34 36.34 36.35 36.68 36.68 36.75 36.92 37.02
37.14 37.14 37.20 37.20 37.36 37.46 37.63 37.74 37.93 37.93 38.22 38.22 38.37 38.37 38.41 38.41
39.12 39.12 39.19 39.19 39.25 39.38 39.38 39.87 40.37 41.49 41.49 41.68 41.68 42.38 42.58 42.58
42.67 130.33 130.38 130.58 130.58 130.63 130.63 130.63 130.65 130.67 130.80 131.05 131.12 131.12 131.19 131.19
131.21 131.22 131.22 131.24 131.24 131.25 131.28 131.28 131.28 131.33 131.39 131.39 131.46 131.49 131.50 131.53
131.53 131.56 131.56 131.59 131.63
```

| Group | Modes | From (THz) | To (THz) | Geometric mean (THz) | Share on H | Share on Ti | Share on Y | Share on Pb |
| --- | --- | --- | --- | --- | --- | --- | --- | --- |
| 1 | 35 | 0.36 | 2.04 | 1.26 | 0.24 | 0.03 | 0.06 | 0.66 |
| 2 | 104 | 2.13 | 4.92 | 3.60 | 0.72 | 0.04 | 0.14 | 0.10 |
| 3 | 132 | 5.01 | 13.53 | 6.82 | 0.72 | 0.23 | 0.05 | 0.00 |
| 4 | 142 | 14.72 | 42.67 | 30.73 | 0.99 | 0.00 | 0.00 | 0.00 |
| 5 | 36 | 130.33 | 131.63 | 131.13 | 1.00 | 0.00 | 0.00 | 0.00 |

At rest, on a 4×4×1 mesh of 8 distinct wave vectors, VASP gave the lines below. Each batch of displaced runs had its own run at rest, so n and P can differ in their last digits from those shown.

```
       N       E                     dE             d eps       ncg     rms          rms(c)
DAV:   1    -0.160058715168E+04   -0.16006E+04   -0.24553E+02 11625   0.463E+01    0.381E+01
DAV:   2    -0.153985862273E+04    0.60729E+02   -0.23431E+02 11430   0.353E+01    0.813E+01
DAV:   3    -0.148226384428E+04    0.57595E+02   -0.38048E+02 11730   0.912E+01    0.393E+01
DAV:   4    -0.146135960184E+04    0.20904E+02   -0.79715E+01 11010   0.320E+01    0.239E+01
DAV:   5    -0.144907379022E+04    0.12286E+02   -0.22723E+01 11700   0.127E+01    0.129E+01
DAV:   6    -0.144755882171E+04    0.15150E+01   -0.47512E+00 11640   0.543E+00    0.941E+00
DAV:   7    -0.144621592495E+04    0.13429E+01   -0.46072E+00 11715   0.578E+00    0.513E+00
DAV:   8    -0.144604829602E+04    0.16763E+00   -0.16553E+00 11685   0.442E+00    0.390E+00
DAV:   9    -0.144596448268E+04    0.83813E-01   -0.46208E-01 11475   0.252E+00    0.292E+00
DAV:  10    -0.144600444695E+04   -0.39964E-01   -0.24517E-01 11265   0.165E+00    0.318E+00
DAV:  11    -0.144584749420E+04    0.15695E+00   -0.11054E-01 11070   0.142E+00    0.193E+00
DAV:  12    -0.144573749463E+04    0.11000E+00   -0.18885E-01 11535   0.116E+00    0.116E+00
DAV:  13    -0.144570311021E+04    0.34384E-01   -0.69883E-02 11430   0.846E-01    0.833E-01
DAV:  14    -0.144567293314E+04    0.30177E-01   -0.21379E-02 11790   0.510E-01    0.557E-01
DAV:  15    -0.144560478292E+04    0.68150E-01   -0.47368E-02 12075   0.652E-01    0.559E-01
DAV:  16    -0.144557362768E+04    0.31155E-01   -0.17304E-02 11745   0.465E-01    0.630E-01
DAV:  17    -0.144550559636E+04    0.68031E-01   -0.16196E-02 10770   0.549E-01    0.512E-01
DAV:  18    -0.144546564301E+04    0.39953E-01   -0.20069E-02 11310   0.491E-01    0.468E-01
DAV:  19    -0.144544176492E+04    0.23878E-01   -0.13515E-02 11325   0.384E-01    0.209E-01
DAV:  20    -0.144542718017E+04    0.14585E-01   -0.67750E-03 10635   0.300E-01    0.263E-01
DAV:  21    -0.144540615412E+04    0.21026E-01   -0.72599E-03 10800   0.342E-01    0.136E-01
DAV:  22    -0.144539677376E+04    0.93804E-02   -0.98294E-03 10500   0.268E-01    0.156E-01
DAV:  23    -0.144539413550E+04    0.26383E-02   -0.97817E-03 10515   0.191E-01    0.162E-01
DAV:  24    -0.144538919605E+04    0.49395E-02   -0.24870E-03 11145   0.196E-01    0.932E-02
DAV:  25    -0.144538625479E+04    0.29413E-02   -0.20689E-03 10755   0.134E-01    0.800E-02
DAV:  26    -0.144538424164E+04    0.20132E-02   -0.27960E-03  9705   0.118E-01    0.603E-02
DAV:  27    -0.144538221178E+04    0.20299E-02   -0.10978E-03 10245   0.111E-01    0.891E-02
DAV:  28    -0.144538074295E+04    0.14688E-02   -0.12310E-03  9690   0.944E-02    0.839E-02
DAV:  29    -0.144537937742E+04    0.13655E-02   -0.62707E-04  9150   0.705E-02    0.593E-02
DAV:  30    -0.144537772476E+04    0.16527E-02   -0.41215E-04 10020   0.901E-02    0.750E-02
DAV:  31    -0.144537526691E+04    0.24579E-02   -0.45657E-04 10275   0.115E-01    0.646E-02
DAV:  32    -0.144537406397E+04    0.12029E-02   -0.79889E-04  9300   0.819E-02    0.463E-02
DAV:  33    -0.144537304058E+04    0.10234E-02   -0.39224E-04  8700   0.852E-02    0.392E-02
DAV:  34    -0.144537266826E+04    0.37232E-03   -0.80569E-04  8745   0.982E-02    0.176E-02
DAV:  35    -0.144537286523E+04   -0.19697E-03   -0.21487E-03  8070   0.479E-02    0.278E-02
DAV:  36    -0.144537288080E+04   -0.15572E-04   -0.15245E-04  6840   0.240E-02    0.301E-02
DAV:  37    -0.144537288283E+04   -0.20273E-05   -0.91219E-06  5805   0.112E-02
   1 F= -.14453729E+04 E0= -.14452375E+04  d E =-.270802E+00
 E-fermi :   1.1832
```

The root mean square force is 0.020 eV/Å. The levels within 0.45 eV of the Fermi level, measured from it, are:

```
(0.125, −0.375, 0): −0.399 −0.343 −0.230 −0.180 −0.027 0.066 0.160 0.241 0.269 0.362 0.418 0.419
(0.125, −0.125, 0): −0.437 −0.258 −0.183 −0.096 −0.053 −0.023 0.120 0.295 0.433
(0.125, 0.125, 0): −0.430 −0.284 −0.240 −0.141 −0.086 0.000 0.113 0.173 0.238 0.248
(0.125, 0.375, 0): −0.363 −0.326 −0.296 −0.261 −0.224 −0.202 −0.120 −0.089 0.034 0.036 0.250 0.362 0.435 0.443
(0.375, −0.375, 0): −0.397 −0.279 −0.123 −0.058 0.068 0.248 0.252 0.374 0.445
(0.375, −0.125, 0): −0.389 −0.376 −0.112 −0.002 0.055 0.203 0.223 0.259 0.323
(0.375, 0.125, 0): −0.288 −0.258 −0.159 −0.070 −0.065 0.099 0.234 0.273
(0.375, 0.375, 0): −0.325 −0.320 −0.185 −0.015 0.002 0.026 0.059 0.061 0.262 0.279 0.364 0.388
```

With Gaussians of 0.15 eV this mesh has n = 11.7651 states per eV and spin, and its pairs of different states have the weight P = 120.1194 per eV².

As an example of the elements, these are the sizes in meV of pattern 1's ΔH among the levels nearest the Fermi level at (0.375, 0.375, 0), which lie at −0.185, −0.015, 0.002, 0.026, 0.059 and 0.061 eV:

```
Group 1
   0.80    0.25    0.45    0.05    0.27    0.35
   0.25    1.65    0.19    0.09    0.34    0.14
   0.45    0.19    0.65    0.41    0.43    0.32
   0.05    0.09    0.41    1.20    0.07    0.16
   0.27    0.34    0.43    0.07    0.58    0.23
   0.35    0.14    0.32    0.16    0.23    1.07
Group 2
   0.15    0.55    0.11    0.09    0.73    0.24
   0.55    0.00    0.11    0.03    0.03    0.03
   0.11    0.11    0.05    1.35    0.07    0.23
   0.09    0.03    1.35    0.60    0.05    0.11
   0.73    0.03    0.07    0.05    1.06    0.22
   0.24    0.03    0.23    0.11    0.22    0.30
Group 3
   0.10    0.64    0.08    0.12    0.62    0.43
   0.64    0.75    0.08    0.40    0.49    2.14
   0.08    0.08    0.10    0.40    0.08    0.14
   0.12    0.40    0.40    0.15    0.27    0.13
   0.62    0.49    0.08    0.27    0.16    1.06
   0.43    2.14    0.14    0.13    1.06    0.29
Group 4
   1.15    3.65    0.57    0.81    2.29    2.59
   3.65    2.09    0.66    0.61    0.78    2.19
   0.57    0.66    0.84    1.58    0.59    0.40
   0.81    0.61    1.58    5.69    0.41    2.03
   2.29    0.78    0.59    0.41    0.72    0.63
   2.59    2.19    0.40    2.03    0.63    1.05
Group 5
   0.05    0.06    0.01    0.02    0.06    0.13
   0.06    0.05    0.01    0.04    0.01    0.13
   0.01    0.01    0.10    0.09    0.01    0.03
   0.02    0.04    0.09    0.20    0.03    0.07
   0.06    0.01    0.01    0.03    0.01    0.17
   0.13    0.13    0.03    0.07    0.17    0.06
```

Pattern 1. VASP's last line for each group, forward and then reversed:

```
   1 F= -.14453728E+04 E0= -.14452374E+04  d E =-.270748E+00
   1 F= -.14453721E+04 E0= -.14452367E+04  d E =-.270785E+00
   1 F= -.14453722E+04 E0= -.14452369E+04  d E =-.270648E+00
   1 F= -.14453721E+04 E0= -.14452366E+04  d E =-.270877E+00
   1 F= -.14453711E+04 E0= -.14452357E+04  d E =-.270930E+00
   1 F= -.14453710E+04 E0= -.14452358E+04  d E =-.270520E+00
   1 F= -.14453374E+04 E0= -.14452017E+04  d E =-.271348E+00
   1 F= -.14453371E+04 E0= -.14452019E+04  d E =-.270396E+00
   1 F= -.14447951E+04 E0= -.14446597E+04  d E =-.270765E+00
   1 F= -.14446858E+04 E0= -.14445504E+04  d E =-.270744E+00
```

| Group | A² (meV) | DFT's work (meV) | S (meV²/eV²) | D (meV²) | Mean square (meV²) | Its λ |
| --- | --- | --- | --- | --- | --- | --- |
| 1 | 0.0126 | 1.10 | 21.312 | 0.046 | 0.160 | 0.0767 |
| 2 | 0.0155 | 1.49 | 11.385 | 0.078 | 0.093 | 0.0877 |
| 3 | 0.0512 | 4.42 | 72.198 | 0.160 | 0.543 | 0.2017 |
| 4 | 0.4773 | 71.38 | 264.148 | 4.950 | 2.563 | 0.0669 |
| 5 | 35.0230 | 1275.73 | 0.962 | 0.009 | 0.008 | 0.0000 |

Pattern 2. VASP's last line for each group, forward and then reversed:

```
   1 F= -.14453727E+04 E0= -.14452373E+04  d E =-.270710E+00
   1 F= -.14453719E+04 E0= -.14452365E+04  d E =-.270810E+00
   1 F= -.14453713E+04 E0= -.14452358E+04  d E =-.270962E+00
   1 F= -.14453727E+04 E0= -.14452374E+04  d E =-.270597E+00
   1 F= -.14453701E+04 E0= -.14452347E+04  d E =-.270770E+00
   1 F= -.14453711E+04 E0= -.14452357E+04  d E =-.270831E+00
   1 F= -.14453260E+04 E0= -.14451910E+04  d E =-.269913E+00
   1 F= -.14453263E+04 E0= -.14451904E+04  d E =-.271790E+00
   1 F= -.14442212E+04 E0= -.14440858E+04  d E =-.270756E+00
   1 F= -.14443580E+04 E0= -.14442226E+04  d E =-.270748E+00
```

| Group | A² (meV) | DFT's work (meV) | S (meV²/eV²) | D (meV²) | Mean square (meV²) | Its λ |
| --- | --- | --- | --- | --- | --- | --- |
| 1 | 0.0215 | 1.66 | 26.210 | 0.041 | 0.195 | 0.0546 |
| 2 | 0.0220 | 1.96 | 17.056 | 0.531 | 0.193 | 0.1289 |
| 3 | 0.0640 | 6.07 | 110.220 | 0.122 | 0.812 | 0.2414 |
| 4 | 0.6233 | 93.54 | 332.253 | 5.091 | 3.073 | 0.0615 |
| 5 | 59.8223 | 2191.87 | 1.031 | 0.017 | 0.010 | 0.0000 |

Pattern 3. VASP's last line for each group, forward and then reversed:

```
   1 F= -.14453725E+04 E0= -.14452372E+04  d E =-.270660E+00
   1 F= -.14453720E+04 E0= -.14452366E+04  d E =-.270863E+00
   1 F= -.14453711E+04 E0= -.14452357E+04  d E =-.270840E+00
   1 F= -.14453722E+04 E0= -.14452368E+04  d E =-.270689E+00
   1 F= -.14453710E+04 E0= -.14452355E+04  d E =-.270912E+00
   1 F= -.14453702E+04 E0= -.14452349E+04  d E =-.270625E+00
   1 F= -.14453281E+04 E0= -.14451932E+04  d E =-.269733E+00
   1 F= -.14453281E+04 E0= -.14451921E+04  d E =-.271999E+00
   1 F= -.14447655E+04 E0= -.14446301E+04  d E =-.270760E+00
   1 F= -.14447308E+04 E0= -.14445954E+04  d E =-.270759E+00
```

| Group | A² (meV) | DFT's work (meV) | S (meV²/eV²) | D (meV²) | Mean square (meV²) | Its λ |
| --- | --- | --- | --- | --- | --- | --- |
| 1 | 0.0204 | 1.33 | 40.734 | 0.144 | 0.313 | 0.0926 |
| 2 | 0.0265 | 2.54 | 17.699 | 0.104 | 0.142 | 0.0782 |
| 3 | 0.0679 | 6.34 | 120.543 | 0.115 | 0.886 | 0.2481 |
| 4 | 0.5936 | 89.68 | 315.771 | 6.390 | 3.126 | 0.0657 |
| 5 | 34.5092 | 1263.18 | 1.181 | 0.005 | 0.009 | 0.0000 |

Here N = 4 × 3.2977 = 13.1907 per eV, which is kept at every width. Averaged over the patterns:

| Group | r | Frequency times √r (THz) | λ at 0.05 eV | λ at 0.1 eV | λ at 0.15 eV | λ at 0.2 eV | λ at 0.3 eV |
| --- | --- | --- | --- | --- | --- | --- | --- |
| 1 | 2.191 | 1.86 | 0.0333 | 0.0490 | 0.0746 | 0.0929 | 0.1232 |
| 2 | 0.900 | 3.41 | 0.1618 | 0.1056 | 0.0983 | 0.0950 | 0.0922 |
| 3 | 0.694 | 5.68 | 0.1759 | 0.2099 | 0.2304 | 0.2300 | 0.2218 |
| 4 | 1.058 | 31.61 | 0.0513 | 0.0620 | 0.0647 | 0.0650 | 0.0676 |
| 5 | 1.015 | 132.14 | 0.0000 | 0.0000 | 0.0000 | 0.0000 | 0.0000 |
| Sum |  |  | 0.4223 | 0.4265 | 0.4680 | 0.4830 | 0.5049 |

### The small supercell, of 76 atoms

Its vectors are 4.73, 4.73 and 41.25 Å long. The potential's phonons, in THz, are:

```
1.32i 1.27i 0.36 0.49 0.62 0.66 0.75 0.82 0.96 1.05 1.15 1.31 1.36 1.36 1.38 1.42
1.59 1.61 1.80 1.87 1.89 1.96 1.97 2.13 2.25 2.35 2.47 2.50 2.50 2.54 2.73 2.74
2.79 2.82 2.85 2.88 2.90 3.06 3.10 3.15 3.17 3.27 3.31 3.37 3.40 3.41 3.50 3.52
3.64 3.67 3.71 3.80 3.82 3.97 4.05 4.10 4.23 4.39 4.41 4.41 4.47 4.50 4.65 4.65
4.70 4.71 4.72 4.84 4.88 4.92 4.96 5.02 5.06 5.07 5.09 5.12 5.13 5.16 5.29 5.29
5.37 5.41 5.42 5.44 5.52 5.54 5.65 5.67 5.68 5.82 5.83 5.87 5.90 5.91 5.95 5.96
6.03 6.05 6.08 6.14 6.23 6.32 6.45 6.62 6.63 6.69 6.72 6.75 6.85 7.05 7.22 7.23
7.28 7.37 7.47 7.49 7.69 7.97 8.28 8.30 8.37 8.47 8.57 8.62 8.65 8.74 8.89 9.09
9.23 9.36 9.48 9.80 9.96 10.37 10.64 13.59 13.76 14.72 17.19 18.48 19.54 20.09 20.89 22.30
22.42 22.48 22.59 22.77 23.20 23.97 24.68 26.18 26.37 27.10 27.40 28.17 28.29 28.72 29.31 29.41
29.79 29.84 29.92 30.02 30.15 30.65 31.10 31.29 31.66 31.80 31.98 32.19 32.28 33.01 33.05 33.17
33.21 33.50 33.66 33.91 34.17 34.54 34.73 35.11 35.62 36.26 36.28 36.35 36.45 37.02 37.12 37.36
37.46 37.62 37.63 38.11 38.22 38.48 38.57 38.67 38.87 39.38 40.37 41.67 41.68 42.38 42.67 130.33
130.38 130.53 130.60 130.63 130.80 131.05 131.06 131.13 131.19 131.24 131.25 131.28 131.36 131.49 131.49 131.50
131.51
```

| Group | Modes | From (THz) | To (THz) | Geometric mean (THz) | Share on H | Share on Ti | Share on Y | Share on Pb |
| --- | --- | --- | --- | --- | --- | --- | --- | --- |
| 1 | 16 | 0.36 | 1.61 | 0.97 | 0.35 | 0.04 | 0.07 | 0.54 |
| 2 | 42 | 1.80 | 4.41 | 3.01 | 0.61 | 0.07 | 0.15 | 0.17 |
| 3 | 77 | 4.47 | 13.76 | 6.53 | 0.77 | 0.18 | 0.05 | 0.00 |
| 4 | 70 | 14.72 | 42.67 | 30.73 | 0.99 | 0.00 | 0.00 | 0.00 |
| 5 | 18 | 130.33 | 131.51 | 131.05 | 1.00 | 0.00 | 0.00 | 0.00 |

At rest, on a 5×5×1 mesh of 13 distinct wave vectors, VASP gave the lines below. Each batch of displaced runs had its own run at rest, so n and P can differ in their last digits from those shown.

```
       N       E                     dE             d eps       ncg     rms          rms(c)
DAV:   1    -0.753090349115E+03   -0.75309E+03   -0.43396E+01 10410   0.397E+01    0.259E+01
DAV:   2    -0.762570431551E+03   -0.94801E+01   -0.13865E+02  9930   0.684E+01    0.440E+01
DAV:   3    -0.732989775027E+03    0.29581E+02   -0.12766E+02  9420   0.491E+01    0.175E+01
DAV:   4    -0.725445661641E+03    0.75441E+01   -0.12355E+01  9390   0.112E+01    0.102E+01
DAV:   5    -0.723916177805E+03    0.15295E+01   -0.62408E+00  9720   0.870E+00    0.750E+00
DAV:   6    -0.723573976494E+03    0.34220E+00   -0.37690E+00  9105   0.872E+00    0.457E+00
DAV:   7    -0.723307855044E+03    0.26612E+00   -0.23913E+00  9510   0.451E+00    0.362E+00
DAV:   8    -0.723140965366E+03    0.16689E+00   -0.34802E-01  9510   0.259E+00    0.198E+00
DAV:   9    -0.723106581313E+03    0.34384E-01   -0.11123E-01  9795   0.121E+00    0.139E+00
DAV:  10    -0.723041271989E+03    0.65309E-01   -0.21305E-01  9270   0.200E+00    0.168E+00
DAV:  11    -0.723011904117E+03    0.29368E-01   -0.31156E-01  9210   0.222E+00    0.177E+00
DAV:  12    -0.722983597615E+03    0.28307E-01   -0.45882E-02  9210   0.658E-01    0.134E+00
DAV:  13    -0.722977890326E+03    0.57073E-02   -0.50262E-03  9645   0.230E-01    0.122E+00
DAV:  14    -0.722935062871E+03    0.42827E-01   -0.63161E-03  8835   0.374E-01    0.106E+00
DAV:  15    -0.722880022155E+03    0.55041E-01   -0.20711E-02  8775   0.619E-01    0.697E-01
DAV:  16    -0.722873546933E+03    0.64752E-02   -0.91980E-03  8775   0.381E-01    0.828E-01
DAV:  17    -0.722849407067E+03    0.24140E-01   -0.71692E-03  8880   0.497E-01    0.979E-01
DAV:  18    -0.722815805348E+03    0.33602E-01   -0.10110E-02  8775   0.357E-01    0.737E-01
DAV:  19    -0.722814970123E+03    0.83523E-03   -0.41411E-03  8175   0.132E-01    0.743E-01
DAV:  20    -0.722813625491E+03    0.13446E-02   -0.24156E-04  7710   0.483E-02    0.734E-01
DAV:  21    -0.722790895040E+03    0.22730E-01   -0.25933E-03  8295   0.270E-01    0.632E-01
DAV:  22    -0.722769783166E+03    0.21112E-01   -0.40178E-03  9075   0.252E-01    0.554E-01
DAV:  23    -0.722752742296E+03    0.17041E-01   -0.43192E-03  8685   0.287E-01    0.428E-01
DAV:  24    -0.722733886353E+03    0.18856E-01   -0.93692E-03  9000   0.469E-01    0.210E-01
DAV:  25    -0.722730780322E+03    0.31060E-02   -0.81344E-03  9045   0.321E-01    0.155E-01
DAV:  26    -0.722730216520E+03    0.56380E-03   -0.48111E-03  8805   0.177E-01    0.764E-02
DAV:  27    -0.722730257321E+03   -0.40801E-04   -0.21551E-03  8475   0.110E-01    0.565E-02
DAV:  28    -0.722730398326E+03   -0.14101E-03   -0.11409E-03  6465   0.727E-02    0.405E-02
DAV:  29    -0.722730414830E+03   -0.16504E-04   -0.10009E-04  6975   0.287E-02    0.347E-02
DAV:  30    -0.722730381078E+03    0.33752E-04   -0.88830E-05  6465   0.421E-02    0.348E-02
DAV:  31    -0.722730368191E+03    0.12887E-04   -0.34352E-05  6780   0.301E-02    0.266E-02
DAV:  32    -0.722730366893E+03    0.12971E-05   -0.24125E-05  5235   0.146E-02
   1 F= -.72273037E+03 E0= -.72266503E+03  d E =-.130682E+00
 E-fermi :   1.2126
```

The root mean square force is 0.019 eV/Å. The levels within 0.45 eV of the Fermi level, measured from it, are:

```
Γ: −0.319 −0.178 −0.045 0.236 0.251 0.377 0.404
(0, 0.2, 0): −0.098 0.289 0.397 0.410
(0, 0.4, 0): −0.293 −0.124 0.104 0.310 0.388
(0.2, −0.4, 0): −0.261 −0.054 0.122 0.272
(0.2, −0.2, 0): 0.004 0.105 0.150 0.269
(0.2, 0, 0): −0.098 0.288 0.396 0.411
(0.2, 0.2, 0): −0.407 −0.257 −0.239 −0.068 0.008
(0.2, 0.4, 0): −0.357 −0.172 −0.041 0.311 0.390
(0.4, −0.4, 0): −0.410 −0.211 −0.153 −0.140 −0.035 −0.024 0.165 0.310
(0.4, −0.2, 0): −0.261 −0.053 0.121 0.272
(0.4, 0, 0): −0.293 −0.124 0.104 0.309 0.387
(0.4, 0.2, 0): −0.357 −0.172 −0.042 0.311 0.390
(0.4, 0.4, 0): −0.436 −0.398 −0.343 −0.030 0.039 0.117 0.321 0.424
```

With Gaussians of 0.15 eV this mesh has n = 5.6450 states per eV and spin, and its pairs of different states have the weight P = 25.7831 per eV².

As an example of the elements, these are the sizes in meV of pattern 1's ΔH among the levels nearest the Fermi level at (0.4, −0.4, 0), which lie at −0.211, −0.153, −0.140, −0.035, −0.024 and 0.165 eV:

```
Group 1
   1.85    0.49    0.82    0.05    0.69    0.10
   0.49    2.25    1.04    0.12    0.70    0.28
   0.82    1.04    1.15    0.28    0.37    0.04
   0.05    0.12    0.28    1.25    0.07    0.42
   0.69    0.70    0.37    0.07    0.25    0.14
   0.10    0.28    0.04    0.42    0.14    1.70
Group 2
   0.30    0.14    0.59    1.04    0.20    0.49
   0.14    0.06    0.73    0.15    0.65    0.13
   0.59    0.73    0.14    0.30    0.46    0.22
   1.04    0.15    0.30    0.00    0.09    0.39
   0.20    0.65    0.46    0.09    0.60    0.18
   0.49    0.13    0.22    0.39    0.18    0.30
Group 3
   1.05    0.51    0.55    1.22    0.39    1.02
   0.51    0.70    0.46    0.51    0.56    0.27
   0.55    0.46    0.65    0.14    0.37    0.23
   1.22    0.51    0.14    0.71    1.41    0.79
   0.39    0.56    0.37    1.41    0.44    0.86
   1.02    0.27    0.23    0.79    0.86    0.45
Group 4
   0.29    1.50    2.72    2.42    0.80    3.22
   1.50    1.94    1.20    2.51    1.27    0.52
   2.72    1.20    0.39    1.35    0.44    2.09
   2.42    2.51    1.35    4.21    1.76    4.03
   0.80    1.27    0.44    1.76    2.99    2.65
   3.22    0.52    2.09    4.03    2.65    4.80
Group 5
   0.10    0.08    0.09    0.20    0.04    0.09
   0.08    0.25    0.02    0.23    0.03    0.12
   0.09    0.02    0.20    0.08    0.03    0.17
   0.20    0.23    0.08    0.00    0.08    0.12
   0.04    0.03    0.03    0.08    0.20    0.25
   0.09    0.12    0.17    0.12    0.25    0.15
```

Pattern 1. VASP's last line for each group, forward and then reversed:

```
   1 F= -.72273026E+03 E0= -.72266494E+03  d E =-.130623E+00
   1 F= -.72273005E+03 E0= -.72266470E+03  d E =-.130704E+00
   1 F= -.72273008E+03 E0= -.72266467E+03  d E =-.130826E+00
   1 F= -.72272985E+03 E0= -.72266460E+03  d E =-.130499E+00
   1 F= -.72272980E+03 E0= -.72266452E+03  d E =-.130566E+00
   1 F= -.72272979E+03 E0= -.72266440E+03  d E =-.130780E+00
   1 F= -.72270749E+03 E0= -.72264259E+03  d E =-.129794E+00
   1 F= -.72270758E+03 E0= -.72264183E+03  d E =-.131497E+00
   1 F= -.72236530E+03 E0= -.72229997E+03  d E =-.130656E+00
   1 F= -.72232493E+03 E0= -.72225960E+03  d E =-.130657E+00
```

| Group | A² (meV) | DFT's work (meV) | S (meV²/eV²) | D (meV²) | Mean square (meV²) | Its λ |
| --- | --- | --- | --- | --- | --- | --- |
| 1 | 0.0110 | 0.66 | 10.035 | 0.573 | 0.424 | 0.0981 |
| 2 | 0.0154 | 0.75 | 3.287 | 0.261 | 0.153 | 0.0595 |
| 3 | 0.0300 | 1.40 | 14.700 | 0.186 | 0.497 | 0.1622 |
| 4 | 0.6186 | 45.85 | 102.022 | 8.221 | 4.771 | 0.0482 |
| 5 | 42.5130 | 779.23 | 0.331 | 0.007 | 0.012 | 0.0000 |

Pattern 2. VASP's last line for each group, forward and then reversed:

```
   1 F= -.72273018E+03 E0= -.72266485E+03  d E =-.130653E+00
   1 F= -.72273033E+03 E0= -.72266500E+03  d E =-.130655E+00
   1 F= -.72272987E+03 E0= -.72266440E+03  d E =-.130943E+00
   1 F= -.72272999E+03 E0= -.72266478E+03  d E =-.130408E+00
   1 F= -.72272959E+03 E0= -.72266436E+03  d E =-.130470E+00
   1 F= -.72272911E+03 E0= -.72266367E+03  d E =-.130874E+00
   1 F= -.72271821E+03 E0= -.72265311E+03  d E =-.130191E+00
   1 F= -.72271721E+03 E0= -.72265161E+03  d E =-.131194E+00
   1 F= -.72209732E+03 E0= -.72203199E+03  d E =-.130656E+00
   1 F= -.72216093E+03 E0= -.72209560E+03  d E =-.130666E+00
```

| Group | A² (meV) | DFT's work (meV) | S (meV²/eV²) | D (meV²) | Mean square (meV²) | Its λ |
| --- | --- | --- | --- | --- | --- | --- |
| 1 | 0.0180 | 0.24 | 3.324 | 0.210 | 0.144 | 0.0204 |
| 2 | 0.0183 | 0.89 | 8.863 | 1.842 | 0.630 | 0.2055 |
| 3 | 0.0446 | 2.52 | 18.589 | 0.463 | 0.672 | 0.1472 |
| 4 | 0.3429 | 25.36 | 61.482 | 3.602 | 2.617 | 0.0477 |
| 5 | 66.1227 | 1218.99 | 0.205 | 0.005 | 0.007 | 0.0000 |

Pattern 3. VASP's last line for each group, forward and then reversed:

```
   1 F= -.72272958E+03 E0= -.72266424E+03  d E =-.130683E+00
   1 F= -.72273081E+03 E0= -.72266547E+03  d E =-.130669E+00
   1 F= -.72272964E+03 E0= -.72266416E+03  d E =-.130943E+00
   1 F= -.72273017E+03 E0= -.72266496E+03  d E =-.130408E+00
   1 F= -.72272928E+03 E0= -.72266394E+03  d E =-.130684E+00
   1 F= -.72272961E+03 E0= -.72266428E+03  d E =-.130653E+00
   1 F= -.72270411E+03 E0= -.72263890E+03  d E =-.130418E+00
   1 F= -.72270307E+03 E0= -.72263753E+03  d E =-.131074E+00
   1 F= -.72235092E+03 E0= -.72228558E+03  d E =-.130671E+00
   1 F= -.72229001E+03 E0= -.72222468E+03  d E =-.130650E+00
```

| Group | A² (meV) | DFT's work (meV) | S (meV²/eV²) | D (meV²) | Mean square (meV²) | Its λ |
| --- | --- | --- | --- | --- | --- | --- |
| 1 | 0.0066 | 0.34 | 3.746 | 0.195 | 0.155 | 0.0601 |
| 2 | 0.0209 | 0.87 | 10.740 | 1.770 | 0.675 | 0.1928 |
| 3 | 0.0404 | 2.12 | 18.973 | 0.237 | 0.641 | 0.1552 |
| 4 | 0.7283 | 53.65 | 157.089 | 8.796 | 6.609 | 0.0567 |
| 5 | 45.1361 | 830.29 | 0.189 | 0.012 | 0.008 | 0.0000 |

Here N = 2 × 3.2977 = 6.5953 per eV, which is kept at every width. Averaged over the patterns:

| Group | r | Frequency times √r (THz) | λ at 0.05 eV | λ at 0.1 eV | λ at 0.15 eV | λ at 0.2 eV | λ at 0.3 eV |
| --- | --- | --- | --- | --- | --- | --- | --- |
| 1 | 2.591 | 1.56 | 0.0303 | 0.0520 | 0.0595 | 0.0679 | 0.0859 |
| 2 | 1.104 | 3.16 | 0.1079 | 0.1534 | 0.1526 | 0.1494 | 0.1437 |
| 3 | 0.674 | 5.37 | 0.1211 | 0.1139 | 0.1549 | 0.1911 | 0.2224 |
| 4 | 1.056 | 31.57 | 0.0458 | 0.0472 | 0.0508 | 0.0564 | 0.0654 |
| 5 | 1.021 | 132.45 | 0.0000 | 0.0000 | 0.0000 | 0.0000 | 0.0000 |
| Sum |  |  | 0.3051 | 0.3666 | 0.4178 | 0.4649 | 0.5174 |

### The coupling and the temperature

| Gaussians' width (eV) | States per eV and atom at the Fermi level | λ in 152 atoms, at a fixed density of states | λ in 76 atoms, at a fixed density of states |
| --- | --- | --- | --- |
| 0.05 | 0.1736 | 0.422 | 0.305 |
| 0.1 | 0.1651 | 0.426 | 0.367 |
| 0.15 | 0.1595 | 0.468 | 0.418 |
| 0.2 | 0.1575 | 0.483 | 0.465 |
| 0.3 | 0.1566 | 0.505 | 0.517 |

The main supercell's patterns give 0.433, 0.486 and 0.484 at 0.15 eV, and their mean is λ = 0.468. Each group's standard deviation over the patterns, as a share of its mean and pooled over the supercells, is 0.50, 0.42, 0.08, 0.08 and 0.35. Times its part of λ and over √3, these give 0.0213, 0.0239, 0.0112, 0.0029 and 0.0000, which in quadrature are the sampling error. The other errors are the difference from the smaller supercell, the average's largest change over the widths at which its mesh keeps half its density of states, and the density of states' error, given above:

| Sampling | Difference from the smaller cell, its sampling included | Gaussians' width in the average | In the density of states | In quadrature |
| --- | --- | --- | --- | --- |
| 0.034 | 0.050 | 0.046 | 0.029 | 0.081 |

At 47.99 K for each THz the groups' frequencies are 89, 164, 272, 1517 and 6342 K. Weighted by their parts of λ, their logarithmic mean is ω_log = 260 K and their root mean square is ω₂ = 601 K.

Allen and Dynes's formula is Tc = f₁ f₂ (ω_log/1.2) exp[−1.04 (1 + λ)/(λ − μ* (1 + 0.62 λ))], with f₁ = [1 + (λ/(2.46 (1 + 3.8 μ*)))^(3/2)]^(1/3) and f₂ = 1 + (ω₂/ω_log − 1) λ²/(λ² + (1.82 (1 + 6.3 μ*) ω₂/ω_log)²). It is zero where the denominator isn't positive. For μ* = 0.1 the denominator is 0.339, f₁ = 1.017 and f₂ = 1.006. In K, at λ and at the two ends of its bar:

| Coulomb repulsion μ*, a setting | At λ = 0.47 | At λ = 0.39 | At λ = 0.55 |
| --- | --- | --- | --- |
| 0 | 8.7 | 5.4 | 12.2 |
| 0.1 | 2.5 | 0.91 | 4.6 |
| 0.13 | 1.4 | 0.37 | 3.0 |
| 0.16 | 0.64 | 0.10 | 1.8 |

The electrons' heat capacity is γT, with γ = (π²k²/3) × 0.1736 per eV and atom × (1 + λ) = 0.601 mJ/K² for a mole of atoms.

The density's relative error, 0.061, moves both factors, and λ's other errors come to 0.076, so γ's bar is 0.409 × √(0.076² + [0.061 × (1 + 2λ)]²) = 0.058 mJ/K². The smaller supercell has ω_log = 221 K.

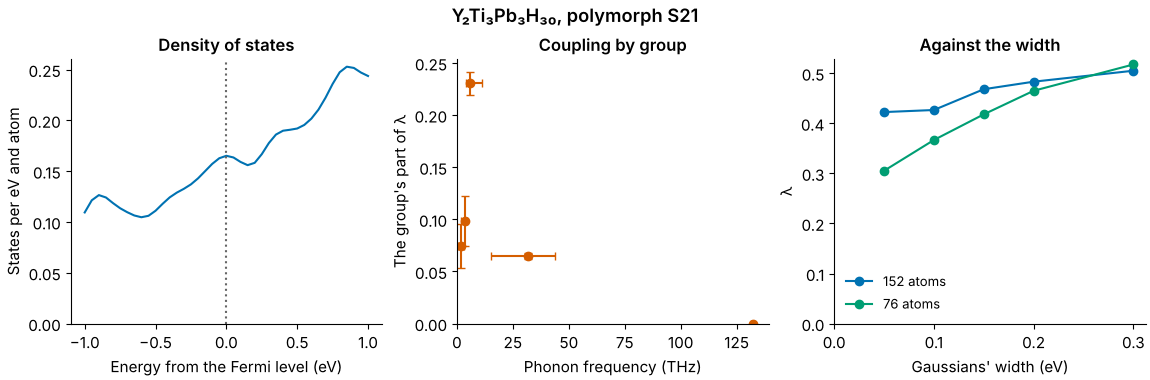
The density of states of both spins, with Gaussians of 0.1 eV (left). Each group of phonons' part of the coupling λ in the main supercell, with its range of frequencies and its sampling error (middle). The whole of λ against the width of the Gaussians that stand for the Fermi surface, at a fixed density of states (right).

### The stiffness from the energies

For harmonic phonons the free energy's rises, forward and reversed, add up to the restoring work. These are the main supercell's, each from its batch's run at rest.

| Pattern | Group | Rise, forward (meV) | Reversed (meV) | Their sum (meV) | DFT's work (meV) |
| --- | --- | --- | --- | --- | --- |
| 1 | 1 | 0.09 | 0.77 | 0.87 | 1.10 |
| 1 | 2 | 0.67 | 0.79 | 1.46 | 1.49 |
| 1 | 3 | 1.75 | 1.84 | 3.59 | 4.42 |
| 1 | 4 | 35.48 | 35.80 | 71.27 | 71.38 |
| 1 | 5 | 577.75 | 687.08 | 1264.83 | 1275.73 |
| 2 | 1 | 0.22 | 0.96 | 1.18 | 1.66 |
| 2 | 2 | 1.62 | 0.19 | 1.81 | 1.96 |
| 2 | 3 | 2.75 | 1.74 | 4.49 | 6.07 |
| 2 | 4 | 46.91 | 46.56 | 93.47 | 93.54 |
| 2 | 5 | 1151.72 | 1014.88 | 2166.60 | 2191.87 |
| 3 | 1 | 0.33 | 0.86 | 1.19 | 1.33 |
| 3 | 2 | 1.76 | 0.69 | 2.45 | 2.54 |
| 3 | 3 | 1.91 | 2.65 | 4.55 | 6.34 |
| 3 | 4 | 44.82 | 44.79 | 89.61 | 89.68 |
| 3 | 5 | 607.38 | 642.06 | 1249.44 | 1263.18 |

Putting that sum in place of the work gives r a second way, and so each group's frequency and part of λ. Here ± is the standard deviation over the patterns.

| Group | r by the work | r by the energies | Frequency by the energies (K) | Part of λ by the energies |
| --- | --- | --- | --- | --- |
| 1 | 2.191 ± 0.319 | 1.738 ± 0.210 | 80 | 0.0940 |
| 2 | 0.900 ± 0.039 | 0.863 ± 0.063 | 160 | 0.1026 |
| 3 | 0.694 ± 0.034 | 0.524 ± 0.014 | 237 | 0.3051 |
| 4 | 1.058 ± 0.005 | 1.057 ± 0.006 | 1516 | 0.0648 |
| 5 | 1.015 ± 0.003 | 1.005 ± 0.002 | 6309 | 0.0000 |
| Sum |  |  |  | 0.5665 |

These give ω_log = 228 K and ω₂ = 547 K, and with μ* = 0.1 a temperature of 4.5 K.

### Limits

With the stiffness taken from the same runs' energies in place of their forces, λ is 0.57 and not 0.47, the mean phonon is 228 K, and the temperature at μ* = 0.1 is 4.5 K. The soft modes may be anharmonic, or the runs not settled enough for their small energies. Neither value is sure, and the bars leave their difference out.

The main supercell holds 4 of the phonons' wave vectors, and the smaller one 2. In the smaller one, pairs of different states have 81% of the weight, against 87% in the main one, and the states' own shifts stand in for the rest.

The Coulomb repulsion μ* wasn't calculated, so the temperature is given for several settings, and always with the same mean phonon.

Every mode takes its group's mean correction to the stiffness, though the coupling itself softens the modes that couple most. Using the mean therefore tends to underestimate λ, which no bar covers.

The theory is isotropic and harmonic. Spin polarisation, spin fluctuations and spin–orbit coupling are left out, and no bar covers those or the functional's error.

Relaxed in PET-MAD the atoms moved by up to 0.41 Å, so its curvatures were taken at DFT's positions.

Modes that are imaginary or under 0.25 THz in PET-MAD, which need not be so in DFT, are left out: 4 of the supercell's 453.

### Wall time and hardware

Phonons by finite displacements in PET-MAD, supercells of 152 and 76 atoms: 135 s of wall time on 16 virtual x86-64 CPUs (AMD EPYC), loading included
VASP, r²SCAN+rVV10, 38 atoms on 225 wave vectors: 877 s of wall time on 60 virtual x86-64 CPUs
VASP, r²SCAN+rVV10, displaced supercell of 152 atoms on 8 wave vectors: a median of 1098 s of wall time each over 30 runs, on 60 virtual x86-64 CPUs
VASP, r²SCAN+rVV10, displaced supercell of 76 atoms on 13 wave vectors: a median of 287 s of wall time each over 30 runs, on 60 virtual x86-64 CPUs

Further known sources of error: the electrons' incomplete convergence.

## Valence photoemission of Y2Ti3Pb3H30, polymorph S21

An X-ray ejects a valence electron from close to a nucleus, where its orbital is much as in the free atom. So the spectrum is the density of filled states, with each element's s, p, d and f parts weighted by that atomic shell's cross-section: I(E) = Σ (σ/s) × D(E), with s the share that is explained below. The weights fall at different rates as the photons harden, so two photon energies tell the orbitals apart.

The states are from r²SCAN, at a cutoff of 500 eV, on the structure that r²SCAN+rVV10 relaxed, and are repeated in LAK, a meta-GGA of another design, for an error bar. Their energies are Kohn–Sham levels, which put localised bands at too small a binding energy. Spin–orbit splitting, satellites, lifetimes and the angle of emission are left out. Spectra are broadened to 0.6 eV at half height.

A cross-section is for a whole electron, while D(E) counts only the part of each state that lies inside the atoms' spheres. So each cross-section is divided by the share of the free atom's orbital that lies inside the same sphere. That is rough where the share is small, as for a cation's empty outer shells.

Nothing bound by more than 34 eV is shown.

Polymorph S21 has the space group P1 and 38 atoms in its cell. Taken as metals: Y2Ti3Pb3H30, TiH2, Pb.

For reference, H2, TiH2, YH3 and Pb are relaxed in the same way and put through the same calculation. They made up the lowest mixture of competing phases at 0 K in the learned potential of the structure search. DFT may favour another mixture, so a sample that split could hold other phases, with other spectra.

The cross-sections are calculated for free atoms in their ground configurations, in the Hartree–Fock–Slater model, without relativity. For each electron of a shell l they are σ = (4π²αω/3)[l R(l − 1)² + (l + 1) R(l + 1)²]/(2l + 1), with R the radial dipole integral to the continuum. Each orbital is given the cross-section of the element's outermost shell of that kind. Where the filled s or p shell beneath is in the valence too, states within 6 eV of that deep band's peak are given the deep shell's cross-section instead. A d or f part with no such shell in the valence is mostly the neighbours' tails, and gets no weight.

| Shell | Level in the free atom (eV) | Barns per electron at 1.5 keV | Barns per electron at 6 keV | Radius set for the sphere (Å) | Share inside it |
| --- | --- | --- | --- | --- | --- |
| H 1s | -13.6 | 2.94 | 0.0263 | 0.6 | 0.396 |
| H 2p | -3.4 | 0.000827 | 0.00000186 | 0.6 | 0.00616 |
| Ti 4s | -6.2 | 237 | 10.4 | 1.45 | 0.315 |
| Ti 4p | -3.4 | 58.3 | 0.831 | 1.45 | 0.104 |
| Ti 3d | -8.6 | 90.9 | 0.285 | 1.45 | 0.938 |
| Y 5p | -3.1 | 89.2 | 2.83 | 1.45 | 0.0513 |
| Y 4p | -32.6 | 2000 | 63.6 | 1.45 | 0.981 |
| Y 4d | -5.6 | 428 | 3.37 | 1.45 | 0.743 |
| Pb 6s | -12.1 | 567 | 44.1 | 1.45 | 0.658 |
| Pb 6p | -5.8 | 339 | 24.6 | 1.45 | 0.385 |
| Pb 5d | -30.8 | 3830 | 153 | 1.45 | 0.992 |
| Y 5s | -5.5 | 206 | 13 | 1.45 | 0.189 |

### Y2Ti3Pb3H30, polymorph S21

In r²SCAN, on a 11×11×1 mesh, the Fermi level is at 1.2586 eV. The settings and the last cycles are below, and then, as a sample of VASP's projections, those of the highest filled band at the first k-point. The atoms are 30 H, 3 Ti, 2 Y, 3 Pb, in that order.

```
ENCUT = 500
ISMEAR = 0
SIGMA = 0.1
METAGGA = R2SCAN
LORBIT = 1
RWIGS = 0.6 1.45 1.45 1.45

       N       E                     dE             d eps       ncg     rms          rms(c)
DAV:  27    -0.364965645402E+03    0.58009E-04   -0.12480E-04 15664   0.930E-02    0.185E-02
DAV:  28    -0.364965661562E+03   -0.16160E-04   -0.17641E-04 11128   0.598E-02
   1 F= -.36496566E+03 E0= -.36494857E+03  d E =-.341828E-01

band    66 # energy    1.21905090 # occ.  1.42426848
ion      s     py     pz     px    dxy    dyz    dz2    dxz  x2-y2  fy3x2   fxyz   fyz2    fz3   fxz2   fzx2    fx3    tot
    1  0.000  0.000  0.000  0.000  0.000  0.000  0.000  0.000  0.000  0.000  0.000  0.000  0.000  0.000  0.000  0.000  0.000
    2  0.000  0.000  0.000  0.000  0.000  0.000  0.000  0.000  0.000  0.000  0.000  0.000  0.000  0.000  0.000  0.000  0.000
    3  0.000  0.000  0.000  0.000  0.000  0.000  0.000  0.000  0.000  0.000  0.000  0.000  0.000  0.000  0.000  0.000  0.000
    4  0.000  0.000  0.000  0.000  0.000  0.000  0.000  0.000  0.000  0.000  0.000  0.000  0.000  0.000  0.000  0.000  0.000
    5  0.000  0.000  0.000  0.000  0.000  0.000  0.000  0.000  0.000  0.000  0.000  0.000  0.000  0.000  0.000  0.000  0.000
    6  0.000  0.000  0.000  0.000  0.000  0.000  0.000  0.000  0.000  0.000  0.000  0.000  0.000  0.000  0.000  0.000  0.000
    7  0.000  0.000  0.000  0.002  0.000  0.000  0.000  0.000  0.000  0.000  0.000  0.000  0.000  0.000  0.000  0.000  0.003
    8  0.000  0.000  0.000  0.004  0.000  0.000  0.000  0.000  0.000  0.000  0.000  0.000  0.000  0.000  0.000  0.000  0.004
    9  0.000  0.000  0.000  0.000  0.000  0.000  0.000  0.000  0.000  0.000  0.000  0.000  0.000  0.000  0.000  0.000  0.000
   10  0.000  0.000  0.000  0.000  0.000  0.000  0.000  0.000  0.000  0.000  0.000  0.000  0.000  0.000  0.000  0.000  0.000
   11  0.000  0.000  0.000  0.000  0.000  0.000  0.000  0.000  0.000  0.000  0.000  0.000  0.000  0.000  0.000  0.000  0.000
   12  0.000  0.000  0.000  0.000  0.000  0.000  0.000  0.000  0.000  0.000  0.000  0.000  0.000  0.000  0.000  0.000  0.000
   13  0.000  0.000  0.000  0.004  0.000  0.000  0.000  0.000  0.000  0.000  0.000  0.000  0.000  0.000  0.000  0.000  0.004
   14  0.000  0.000  0.000  0.002  0.000  0.000  0.000  0.000  0.000  0.000  0.000  0.000  0.000  0.000  0.000  0.000  0.002
   15  0.000  0.000  0.000  0.000  0.000  0.000  0.000  0.000  0.000  0.000  0.000  0.000  0.000  0.000  0.000  0.000  0.001
   16  0.000  0.000  0.000  0.003  0.000  0.000  0.000  0.000  0.000  0.000  0.000  0.000  0.000  0.000  0.000  0.000  0.003
   17  0.000  0.000  0.000  0.000  0.000  0.000  0.000  0.000  0.000  0.000  0.000  0.000  0.000  0.000  0.000  0.000  0.000
   18  0.000  0.000  0.000  0.000  0.000  0.000  0.000  0.000  0.000  0.000  0.000  0.000  0.000  0.000  0.000  0.000  0.000
   19  0.000  0.000  0.000  0.000  0.000  0.000  0.000  0.000  0.000  0.000  0.000  0.000  0.000  0.000  0.000  0.000  0.000
   20  0.000  0.000  0.000  0.000  0.000  0.000  0.000  0.000  0.000  0.000  0.000  0.000  0.000  0.000  0.000  0.000  0.000
   21  0.000  0.000  0.000  0.000  0.000  0.000  0.000  0.000  0.000  0.000  0.000  0.000  0.000  0.000  0.000  0.000  0.000
   22  0.000  0.000  0.000  0.000  0.000  0.000  0.000  0.000  0.000  0.000  0.000  0.000  0.000  0.000  0.000  0.000  0.000
   23  0.000  0.000  0.000  0.000  0.000  0.000  0.000  0.000  0.000  0.000  0.000  0.000  0.000  0.000  0.000  0.000  0.000
   24  0.000  0.000  0.000  0.000  0.000  0.000  0.000  0.000  0.000  0.000  0.000  0.000  0.000  0.000  0.000  0.000  0.000
   25  0.000  0.000  0.000  0.000  0.000  0.000  0.000  0.000  0.000  0.000  0.000  0.000  0.000  0.000  0.000  0.000  0.000
   26  0.000  0.000  0.000  0.001  0.000  0.000  0.000  0.000  0.000  0.000  0.000  0.000  0.000  0.000  0.000  0.000  0.001
   27  0.000  0.000  0.000  0.000  0.000  0.000  0.000  0.000  0.000  0.000  0.000  0.000  0.000  0.000  0.000  0.000  0.000
   28  0.000  0.000  0.000  0.000  0.000  0.000  0.000  0.000  0.000  0.000  0.000  0.000  0.000  0.000  0.000  0.000  0.000
   29  0.000  0.000  0.000  0.000  0.000  0.000  0.000  0.000  0.000  0.000  0.000  0.000  0.000  0.000  0.000  0.000  0.000
   30  0.000  0.000  0.000  0.000  0.000  0.000  0.000  0.000  0.000  0.000  0.000  0.000  0.000  0.000  0.000  0.000  0.000
   31  0.000  0.000  0.000  0.001  0.000  0.000  0.001  0.122  0.000  0.000  0.000  0.000  0.000  0.000  0.000  0.000  0.125
   32  0.000  0.000  0.000  0.001  0.000  0.000  0.000  0.367  0.000  0.000  0.000  0.000  0.000  0.000  0.000  0.000  0.369
   33  0.000  0.000  0.000  0.000  0.000  0.000  0.001  0.330  0.000  0.000  0.000  0.000  0.000  0.000  0.000  0.000  0.331
   34  0.000  0.000  0.000  0.000  0.000  0.000  0.000  0.000  0.000  0.000  0.000  0.000  0.000  0.000  0.000  0.000  0.001
   35  0.000  0.000  0.000  0.001  0.000  0.000  0.000  0.013  0.000  0.000  0.000  0.000  0.000  0.000  0.000  0.000  0.015
   36  0.000  0.000  0.000  0.001  0.000  0.000  0.000  0.000  0.000  0.000  0.000  0.000  0.000  0.000  0.000  0.000  0.001
   37  0.000  0.000  0.000  0.000  0.000  0.000  0.000  0.000  0.000  0.000  0.000  0.000  0.000  0.000  0.000  0.000  0.000
   38  0.000  0.000  0.000  0.000  0.000  0.000  0.000  0.000  0.000  0.000  0.000  0.000  0.000  0.000  0.000  0.000  0.001
tot    0.003  0.000  0.001  0.020  0.000  0.000  0.001  0.833  0.001  0.000  0.000  0.000  0.000  0.000  0.001  0.001  0.861
```

In LAK, on a 11×11×1 mesh, the Fermi level is at 1.5185 eV. The settings and the last cycles are below, and then, as a sample of VASP's projections, those of the highest filled band at the first k-point. The atoms are 30 H, 3 Ti, 2 Y, 3 Pb, in that order.

```
ENCUT = 500
ISMEAR = 0
SIGMA = 0.1
METAGGA = LAK
LORBIT = 1
RWIGS = 0.6 1.45 1.45 1.45

       N       E                     dE             d eps       ncg     rms          rms(c)
DAV:  25     0.742618536181E+02   -0.55431E-04   -0.54859E-04 12064   0.691E-02    0.321E-02
DAV:  26     0.742618532089E+02   -0.40918E-06   -0.26819E-05 11208   0.455E-02
   1 F= 0.74261853E+02 E0= 0.74278232E+02  d E =-.327571E-01

band    66 # energy    1.50886570 # occ.  1.10844810
ion      s     py     pz     px    dxy    dyz    dz2    dxz  x2-y2  fy3x2   fxyz   fyz2    fz3   fxz2   fzx2    fx3    tot
    1  0.000  0.000  0.000  0.000  0.000  0.000  0.000  0.000  0.000  0.000  0.000  0.000  0.000  0.000  0.000  0.000  0.000
    2  0.000  0.000  0.000  0.000  0.000  0.000  0.000  0.000  0.000  0.000  0.000  0.000  0.000  0.000  0.000  0.000  0.000
    3  0.000  0.000  0.000  0.000  0.000  0.000  0.000  0.000  0.000  0.000  0.000  0.000  0.000  0.000  0.000  0.000  0.000
    4  0.000  0.000  0.000  0.000  0.000  0.000  0.000  0.000  0.000  0.000  0.000  0.000  0.000  0.000  0.000  0.000  0.000
    5  0.000  0.000  0.000  0.000  0.000  0.000  0.000  0.000  0.000  0.000  0.000  0.000  0.000  0.000  0.000  0.000  0.000
    6  0.000  0.000  0.000  0.000  0.000  0.000  0.000  0.000  0.000  0.000  0.000  0.000  0.000  0.000  0.000  0.000  0.000
    7  0.000  0.000  0.000  0.002  0.000  0.000  0.000  0.000  0.000  0.000  0.000  0.000  0.000  0.000  0.000  0.000  0.003
    8  0.000  0.000  0.000  0.004  0.000  0.000  0.000  0.000  0.000  0.000  0.000  0.000  0.000  0.000  0.000  0.000  0.004
    9  0.000  0.000  0.000  0.000  0.000  0.000  0.000  0.000  0.000  0.000  0.000  0.000  0.000  0.000  0.000  0.000  0.000
   10  0.000  0.000  0.000  0.000  0.000  0.000  0.000  0.000  0.000  0.000  0.000  0.000  0.000  0.000  0.000  0.000  0.000
   11  0.000  0.000  0.000  0.000  0.000  0.000  0.000  0.000  0.000  0.000  0.000  0.000  0.000  0.000  0.000  0.000  0.000
   12  0.000  0.000  0.000  0.000  0.000  0.000  0.000  0.000  0.000  0.000  0.000  0.000  0.000  0.000  0.000  0.000  0.000
   13  0.000  0.000  0.000  0.004  0.000  0.000  0.000  0.000  0.000  0.000  0.000  0.000  0.000  0.000  0.000  0.000  0.004
   14  0.000  0.000  0.000  0.001  0.000  0.000  0.000  0.000  0.000  0.000  0.000  0.000  0.000  0.000  0.000  0.000  0.002
   15  0.000  0.000  0.000  0.000  0.000  0.000  0.000  0.000  0.000  0.000  0.000  0.000  0.000  0.000  0.000  0.000  0.001
   16  0.000  0.000  0.000  0.003  0.000  0.000  0.000  0.000  0.000  0.000  0.000  0.000  0.000  0.000  0.000  0.000  0.003
   17  0.000  0.000  0.000  0.000  0.000  0.000  0.000  0.000  0.000  0.000  0.000  0.000  0.000  0.000  0.000  0.000  0.000
   18  0.000  0.000  0.000  0.000  0.000  0.000  0.000  0.000  0.000  0.000  0.000  0.000  0.000  0.000  0.000  0.000  0.000
   19  0.000  0.000  0.000  0.000  0.000  0.000  0.000  0.000  0.000  0.000  0.000  0.000  0.000  0.000  0.000  0.000  0.000
   20  0.000  0.000  0.000  0.000  0.000  0.000  0.000  0.000  0.000  0.000  0.000  0.000  0.000  0.000  0.000  0.000  0.000
   21  0.000  0.000  0.000  0.000  0.000  0.000  0.000  0.000  0.000  0.000  0.000  0.000  0.000  0.000  0.000  0.000  0.000
   22  0.000  0.000  0.000  0.000  0.000  0.000  0.000  0.000  0.000  0.000  0.000  0.000  0.000  0.000  0.000  0.000  0.000
   23  0.000  0.000  0.000  0.000  0.000  0.000  0.000  0.000  0.000  0.000  0.000  0.000  0.000  0.000  0.000  0.000  0.000
   24  0.000  0.000  0.000  0.000  0.000  0.000  0.000  0.000  0.000  0.000  0.000  0.000  0.000  0.000  0.000  0.000  0.000
   25  0.000  0.000  0.000  0.000  0.000  0.000  0.000  0.000  0.000  0.000  0.000  0.000  0.000  0.000  0.000  0.000  0.000
   26  0.000  0.000  0.000  0.001  0.000  0.000  0.000  0.000  0.000  0.000  0.000  0.000  0.000  0.000  0.000  0.000  0.001
   27  0.000  0.000  0.000  0.000  0.000  0.000  0.000  0.000  0.000  0.000  0.000  0.000  0.000  0.000  0.000  0.000  0.000
   28  0.000  0.000  0.000  0.000  0.000  0.000  0.000  0.000  0.000  0.000  0.000  0.000  0.000  0.000  0.000  0.000  0.000
   29  0.000  0.000  0.000  0.000  0.000  0.000  0.000  0.000  0.000  0.000  0.000  0.000  0.000  0.000  0.000  0.000  0.000
   30  0.000  0.000  0.000  0.000  0.000  0.000  0.000  0.000  0.000  0.000  0.000  0.000  0.000  0.000  0.000  0.000  0.000
   31  0.000  0.000  0.000  0.001  0.000  0.000  0.001  0.110  0.000  0.000  0.000  0.000  0.000  0.000  0.000  0.000  0.113
   32  0.000  0.000  0.000  0.001  0.000  0.000  0.000  0.382  0.001  0.000  0.000  0.000  0.000  0.000  0.000  0.000  0.384
   33  0.000  0.000  0.000  0.000  0.000  0.000  0.001  0.319  0.001  0.000  0.000  0.000  0.000  0.000  0.000  0.000  0.321
   34  0.000  0.000  0.000  0.000  0.000  0.000  0.000  0.000  0.000  0.000  0.000  0.000  0.000  0.000  0.000  0.000  0.001
   35  0.000  0.000  0.000  0.001  0.000  0.000  0.000  0.014  0.001  0.000  0.000  0.000  0.000  0.000  0.000  0.000  0.016
   36  0.000  0.000  0.000  0.001  0.000  0.000  0.000  0.000  0.000  0.000  0.000  0.000  0.000  0.000  0.000  0.000  0.002
   37  0.000  0.000  0.000  0.000  0.000  0.000  0.000  0.000  0.000  0.000  0.000  0.000  0.000  0.000  0.000  0.000  0.000
   38  0.000  0.000  0.001  0.000  0.000  0.000  0.000  0.000  0.000  0.000  0.000  0.000  0.000  0.000  0.000  0.000  0.001
tot    0.004  0.000  0.001  0.021  0.000  0.000  0.002  0.825  0.003  0.000  0.000  0.000  0.000  0.000  0.001  0.001  0.858
```

The filled states of r²SCAN, per eV and atom, summed from VASP's projections with a Gaussian of standard deviation 0.15 eV, and the two spectra in barns per eV and atom, are below. Rows with next to no filled states are left out.

| Binding energy (eV) | H s | H p | Ti s | Ti p | Ti d | Y p | Y d | Pb s | Pb p | Pb d | At 1.5 keV | At 6 keV |
| --- | --- | --- | --- | --- | --- | --- | --- | --- | --- | --- | --- | --- |
| -0.4 | 0.000 | 0.000 | 0.000 | 0.000 | 0.001 | 0.000 | 0.000 | 0.000 | 0.000 | 0.000 | 1.93 | 0.0697 |
| -0.2 | 0.000 | 0.000 | 0.000 | 0.000 | 0.011 | 0.000 | 0.001 | 0.000 | 0.001 | 0.000 | 6.21 | 0.224 |
| 0.0 | 0.000 | 0.001 | 0.000 | 0.001 | 0.045 | 0.000 | 0.003 | 0.001 | 0.005 | 0.000 | 13 | 0.481 |
| 0.2 | 0.001 | 0.001 | 0.000 | 0.001 | 0.071 | 0.000 | 0.004 | 0.001 | 0.009 | 0.001 | 19.2 | 0.742 |
| 0.4 | 0.001 | 0.001 | 0.000 | 0.001 | 0.064 | 0.000 | 0.005 | 0.001 | 0.011 | 0.001 | 21.5 | 0.869 |
| 0.6 | 0.002 | 0.001 | 0.000 | 0.001 | 0.049 | 0.000 | 0.003 | 0.001 | 0.009 | 0.001 | 20.5 | 0.854 |
| 0.8 | 0.002 | 0.001 | 0.000 | 0.001 | 0.054 | 0.000 | 0.002 | 0.001 | 0.008 | 0.001 | 20.5 | 0.888 |
| 1.0 | 0.002 | 0.001 | 0.001 | 0.002 | 0.050 | 0.000 | 0.003 | 0.002 | 0.012 | 0.001 | 23.5 | 1.1 |
| 1.2 | 0.003 | 0.001 | 0.000 | 0.002 | 0.043 | 0.000 | 0.004 | 0.003 | 0.017 | 0.001 | 27.5 | 1.38 |
| 1.4 | 0.004 | 0.001 | 0.000 | 0.002 | 0.032 | 0.000 | 0.005 | 0.003 | 0.018 | 0.001 | 30.5 | 1.6 |
| 1.6 | 0.004 | 0.001 | 0.001 | 0.002 | 0.032 | 0.000 | 0.005 | 0.003 | 0.021 | 0.001 | 32.6 | 1.78 |
| 1.8 | 0.005 | 0.001 | 0.001 | 0.002 | 0.028 | 0.000 | 0.004 | 0.003 | 0.025 | 0.001 | 33.1 | 1.86 |
| 2.0 | 0.005 | 0.001 | 0.001 | 0.001 | 0.020 | 0.000 | 0.003 | 0.003 | 0.022 | 0.001 | 30.1 | 1.73 |
| 2.2 | 0.004 | 0.000 | 0.001 | 0.001 | 0.013 | 0.000 | 0.003 | 0.002 | 0.016 | 0.001 | 24.8 | 1.44 |
| 2.4 | 0.005 | 0.000 | 0.001 | 0.001 | 0.010 | 0.000 | 0.003 | 0.001 | 0.012 | 0.001 | 20.7 | 1.19 |
| 2.6 | 0.008 | 0.000 | 0.000 | 0.000 | 0.008 | 0.000 | 0.003 | 0.002 | 0.013 | 0.000 | 19 | 1.08 |
| 2.8 | 0.011 | 0.000 | 0.000 | 0.000 | 0.006 | 0.000 | 0.005 | 0.002 | 0.013 | 0.000 | 18.4 | 1.02 |
| 3.0 | 0.013 | 0.000 | 0.000 | 0.001 | 0.008 | 0.000 | 0.005 | 0.001 | 0.011 | 0.000 | 17.5 | 0.923 |
| 3.2 | 0.014 | 0.000 | 0.000 | 0.001 | 0.008 | 0.001 | 0.005 | 0.001 | 0.008 | 0.000 | 16.2 | 0.8 |
| 3.4 | 0.015 | 0.000 | 0.000 | 0.001 | 0.006 | 0.001 | 0.006 | 0.001 | 0.008 | 0.000 | 15.3 | 0.696 |
| 3.6 | 0.020 | 0.000 | 0.000 | 0.001 | 0.009 | 0.001 | 0.006 | 0.001 | 0.006 | 0.000 | 14.5 | 0.604 |
| 3.8 | 0.019 | 0.000 | 0.000 | 0.001 | 0.011 | 0.001 | 0.006 | 0.001 | 0.004 | 0.000 | 14 | 0.554 |
| 4.0 | 0.018 | 0.000 | 0.000 | 0.001 | 0.012 | 0.001 | 0.005 | 0.003 | 0.004 | 0.000 | 14.9 | 0.595 |
| 4.2 | 0.024 | 0.000 | 0.000 | 0.002 | 0.016 | 0.001 | 0.007 | 0.005 | 0.004 | 0.000 | 17.2 | 0.681 |
| 4.4 | 0.030 | 0.000 | 0.000 | 0.003 | 0.017 | 0.002 | 0.009 | 0.004 | 0.003 | 0.000 | 19.4 | 0.737 |
| 4.6 | 0.028 | 0.000 | 0.000 | 0.003 | 0.014 | 0.002 | 0.009 | 0.003 | 0.003 | 0.000 | 21.1 | 0.781 |
| 4.8 | 0.033 | 0.000 | 0.000 | 0.004 | 0.016 | 0.003 | 0.008 | 0.004 | 0.004 | 0.001 | 22.7 | 0.827 |
| 5.0 | 0.034 | 0.000 | 0.000 | 0.005 | 0.017 | 0.003 | 0.008 | 0.003 | 0.003 | 0.000 | 23.6 | 0.822 |
| 5.2 | 0.038 | 0.000 | 0.001 | 0.005 | 0.017 | 0.004 | 0.010 | 0.003 | 0.003 | 0.000 | 23.5 | 0.77 |
| 5.4 | 0.037 | 0.000 | 0.000 | 0.005 | 0.020 | 0.003 | 0.010 | 0.003 | 0.002 | 0.000 | 22.7 | 0.693 |
| 5.6 | 0.039 | 0.000 | 0.001 | 0.007 | 0.022 | 0.003 | 0.009 | 0.002 | 0.002 | 0.000 | 21.5 | 0.607 |
| 5.8 | 0.038 | 0.000 | 0.001 | 0.009 | 0.019 | 0.003 | 0.008 | 0.002 | 0.001 | 0.000 | 20.7 | 0.543 |
| 6.0 | 0.037 | 0.000 | 0.001 | 0.010 | 0.016 | 0.003 | 0.007 | 0.001 | 0.001 | 0.000 | 20.7 | 0.532 |
| 6.2 | 0.039 | 0.000 | 0.002 | 0.010 | 0.016 | 0.003 | 0.007 | 0.002 | 0.000 | 0.000 | 21.2 | 0.569 |
| 6.4 | 0.054 | 0.001 | 0.002 | 0.012 | 0.021 | 0.002 | 0.006 | 0.002 | 0.000 | 0.000 | 21.8 | 0.653 |
| 6.6 | 0.126 | 0.004 | 0.003 | 0.010 | 0.017 | 0.002 | 0.004 | 0.005 | 0.000 | 0.000 | 22.6 | 0.821 |
| 6.8 | 0.274 | 0.010 | 0.003 | 0.006 | 0.009 | 0.001 | 0.003 | 0.010 | 0.001 | 0.000 | 24.6 | 1.07 |
| 7.0 | 0.330 | 0.012 | 0.003 | 0.005 | 0.007 | 0.001 | 0.003 | 0.015 | 0.001 | 0.000 | 26.5 | 1.29 |
| 7.2 | 0.258 | 0.009 | 0.004 | 0.004 | 0.005 | 0.002 | 0.003 | 0.013 | 0.001 | 0.000 | 26.7 | 1.36 |
| 7.4 | 0.169 | 0.006 | 0.004 | 0.004 | 0.005 | 0.002 | 0.002 | 0.012 | 0.001 | 0.000 | 27.1 | 1.46 |
| 7.6 | 0.117 | 0.004 | 0.005 | 0.004 | 0.005 | 0.002 | 0.002 | 0.019 | 0.001 | 0.000 | 29.5 | 1.68 |
| 7.8 | 0.086 | 0.003 | 0.006 | 0.003 | 0.004 | 0.002 | 0.001 | 0.022 | 0.001 | 0.000 | 31.7 | 1.89 |
| 8.0 | 0.064 | 0.002 | 0.005 | 0.003 | 0.003 | 0.001 | 0.001 | 0.022 | 0.001 | 0.000 | 32.8 | 2.03 |
| 8.2 | 0.046 | 0.001 | 0.005 | 0.003 | 0.002 | 0.001 | 0.001 | 0.025 | 0.001 | 0.001 | 34 | 2.17 |
| 8.4 | 0.028 | 0.001 | 0.004 | 0.002 | 0.002 | 0.001 | 0.001 | 0.030 | 0.001 | 0.001 | 34.8 | 2.29 |
| 8.6 | 0.015 | 0.000 | 0.004 | 0.002 | 0.001 | 0.001 | 0.000 | 0.029 | 0.001 | 0.001 | 34 | 2.27 |
| 8.8 | 0.009 | 0.000 | 0.004 | 0.002 | 0.001 | 0.001 | 0.000 | 0.025 | 0.001 | 0.001 | 31.8 | 2.13 |
| 9.0 | 0.008 | 0.000 | 0.004 | 0.002 | 0.001 | 0.001 | 0.000 | 0.024 | 0.001 | 0.000 | 29.8 | 2 |
| 9.2 | 0.007 | 0.000 | 0.004 | 0.002 | 0.001 | 0.000 | 0.000 | 0.023 | 0.001 | 0.001 | 28.2 | 1.9 |
| 9.4 | 0.006 | 0.000 | 0.003 | 0.001 | 0.000 | 0.000 | 0.000 | 0.023 | 0.001 | 0.001 | 25.7 | 1.75 |
| 9.6 | 0.006 | 0.000 | 0.003 | 0.001 | 0.000 | 0.000 | 0.000 | 0.018 | 0.001 | 0.000 | 21.6 | 1.47 |
| 9.8 | 0.004 | 0.000 | 0.002 | 0.001 | 0.000 | 0.000 | 0.000 | 0.012 | 0.001 | 0.000 | 17.5 | 1.19 |
| 10.0 | 0.004 | 0.000 | 0.002 | 0.001 | 0.000 | 0.000 | 0.000 | 0.012 | 0.001 | 0.000 | 15.7 | 1.07 |
| 10.2 | 0.004 | 0.000 | 0.003 | 0.001 | 0.000 | 0.000 | 0.000 | 0.014 | 0.001 | 0.000 | 15.5 | 1.07 |
| 10.4 | 0.003 | 0.000 | 0.002 | 0.000 | 0.000 | 0.000 | 0.000 | 0.013 | 0.001 | 0.000 | 14.7 | 1.03 |
| 10.6 | 0.003 | 0.000 | 0.002 | 0.000 | 0.000 | 0.000 | 0.000 | 0.012 | 0.001 | 0.000 | 13 | 0.92 |
| 10.8 | 0.001 | 0.000 | 0.001 | 0.000 | 0.000 | 0.000 | 0.000 | 0.010 | 0.001 | 0.000 | 11.4 | 0.823 |
| 11.0 | 0.001 | 0.000 | 0.001 | 0.000 | 0.000 | 0.000 | 0.000 | 0.010 | 0.000 | 0.000 | 11 | 0.807 |
| 11.2 | 0.001 | 0.000 | 0.001 | 0.000 | 0.000 | 0.000 | 0.000 | 0.012 | 0.001 | 0.000 | 11 | 0.812 |
| 11.4 | 0.001 | 0.000 | 0.001 | 0.000 | 0.000 | 0.000 | 0.000 | 0.011 | 0.000 | 0.000 | 9.77 | 0.725 |
| 11.6 | 0.000 | 0.000 | 0.000 | 0.000 | 0.000 | 0.000 | 0.000 | 0.006 | 0.000 | 0.000 | 7.79 | 0.582 |
| 11.8 | 0.000 | 0.000 | 0.000 | 0.000 | 0.000 | 0.000 | 0.000 | 0.007 | 0.000 | 0.000 | 6.44 | 0.487 |
| 12.0 | 0.000 | 0.000 | 0.000 | 0.000 | 0.000 | 0.000 | 0.000 | 0.006 | 0.000 | 0.000 | 5.55 | 0.423 |
| 12.2 | 0.000 | 0.000 | 0.000 | 0.000 | 0.000 | 0.000 | 0.000 | 0.005 | 0.000 | 0.000 | 4.5 | 0.345 |
| 12.4 | 0.000 | 0.000 | 0.000 | 0.000 | 0.000 | 0.000 | 0.000 | 0.004 | 0.000 | 0.000 | 3.07 | 0.236 |
| 12.6 | 0.000 | 0.000 | 0.000 | 0.000 | 0.000 | 0.000 | 0.000 | 0.001 | 0.000 | 0.000 | 1.5 | 0.115 |
| 17.0 | 0.000 | 0.000 | 0.000 | 0.000 | 0.000 | 0.000 | 0.000 | 0.000 | 0.000 | 0.011 | 312 | 12.4 |
| 17.2 | 0.000 | 0.000 | 0.000 | 0.000 | 0.000 | 0.000 | 0.000 | 0.000 | 0.000 | 0.135 | 1090 | 43.4 |
| 17.4 | 0.000 | 0.000 | 0.000 | 0.000 | 0.000 | 0.000 | 0.000 | 0.000 | 0.000 | 0.630 | 2420 | 96.3 |
| 17.6 | 0.000 | 0.000 | 0.000 | 0.000 | 0.000 | 0.000 | 0.000 | 0.000 | 0.000 | 1.172 | 3510 | 139 |
| 17.8 | 0.000 | 0.000 | 0.000 | 0.000 | 0.000 | 0.000 | 0.000 | 0.000 | 0.000 | 1.051 | 3450 | 137 |
| 18.0 | 0.000 | 0.000 | 0.000 | 0.000 | 0.000 | 0.000 | 0.000 | 0.000 | 0.000 | 0.634 | 2370 | 94.3 |
| 18.2 | 0.000 | 0.000 | 0.000 | 0.000 | 0.000 | 0.000 | 0.000 | 0.000 | 0.000 | 0.167 | 1120 | 44.5 |
| 18.4 | 0.000 | 0.000 | 0.000 | 0.000 | 0.000 | 0.000 | 0.000 | 0.000 | 0.000 | 0.014 | 344 | 13.7 |
| 23.2 | 0.000 | 0.000 | 0.000 | 0.000 | 0.000 | 0.009 | 0.000 | 0.000 | 0.000 | 0.000 | 66.1 | 2.11 |
| 23.4 | 0.000 | 0.000 | 0.000 | 0.000 | 0.000 | 0.059 | 0.000 | 0.000 | 0.000 | 0.000 | 209 | 6.67 |
| 23.6 | 0.000 | 0.000 | 0.000 | 0.000 | 0.000 | 0.212 | 0.000 | 0.000 | 0.000 | 0.000 | 452 | 14.4 |
| 23.8 | 0.001 | 0.000 | 0.000 | 0.000 | 0.000 | 0.418 | 0.000 | 0.000 | 0.000 | 0.000 | 661 | 21.1 |
| 24.0 | 0.001 | 0.000 | 0.000 | 0.000 | 0.000 | 0.382 | 0.000 | 0.000 | 0.000 | 0.000 | 672 | 21.4 |
| 24.2 | 0.001 | 0.000 | 0.000 | 0.000 | 0.000 | 0.252 | 0.000 | 0.000 | 0.000 | 0.000 | 502 | 16 |
| 24.4 | 0.001 | 0.000 | 0.000 | 0.000 | 0.000 | 0.121 | 0.000 | 0.000 | 0.000 | 0.000 | 284 | 9.05 |
| 24.6 | 0.000 | 0.000 | 0.000 | 0.000 | 0.000 | 0.029 | 0.000 | 0.000 | 0.000 | 0.000 | 118 | 3.75 |
| 24.8 | 0.000 | 0.000 | 0.000 | 0.000 | 0.000 | 0.002 | 0.000 | 0.000 | 0.000 | 0.000 | 33.3 | 1.06 |

The peaks at 1.5 keV are below. A peak's place in LAK is the energy that has the same share of the electrons above it.

| Phase | Binding energy (eV) | In LAK (eV) | Height (b/eV per atom) | Made of |
| --- | --- | --- | --- | --- |
| S21 | 1.7 ± 0.1 | 1.8 | 33.2 | Pb p 58%, Pb d 11% |
| S21 | 5.1 ± 0.2 | 5.3 | 23.6 | Y p 25%, Y d 22%, Pb s 12%, Ti p 11%, Pb p 11% |
| S21 | 8.4 ± 0.3 | 8.7 | 34.8 | Pb s 69% |
| S21 | 17.7 ± 0.3 | 18.0 | 3640 | Pb d 100% |
| S21 | 23.9 ± 0.3 | 24.2 | 695 | Y p 100% |

### H2, a competing phase

In r²SCAN, on a 8×8×6 mesh, the highest filled level is at -8.9296 eV. The settings and the last cycles are below, and then, as a sample of VASP's projections, those of the highest filled band at the first k-point. The atoms are 4 H, in that order.

```
ENCUT = 500
ISMEAR = 0
SIGMA = 0.03
METAGGA = R2SCAN
LORBIT = 1
RWIGS = 0.6

       N       E                     dE             d eps       ncg     rms          rms(c)
DAV:   4    -0.137834986445E+02    0.36724E-05   -0.27281E-06  1966   0.124E-02    0.235E-03
DAV:   5    -0.137834963735E+02    0.22710E-05   -0.71676E-07  1732   0.595E-03
   1 F= -.13783496E+02 E0= -.13783496E+02  d E =-.925078E-12

band     2 # energy   -8.99858157 # occ.  2.00000000
ion      s     py     pz     px    dxy    dyz    dz2    dxz  x2-y2    tot
    1  0.151  0.003  0.003  0.000  0.000  0.001  0.000  0.000  0.000  0.158
    2  0.151  0.003  0.003  0.000  0.000  0.001  0.000  0.000  0.000  0.158
    3  0.151  0.003  0.003  0.000  0.000  0.001  0.000  0.000  0.000  0.158
    4  0.151  0.003  0.003  0.000  0.000  0.001  0.000  0.000  0.000  0.158
tot    0.606  0.012  0.012  0.000  0.000  0.003  0.000  0.000  0.001  0.634
```

In LAK, on a 8×8×6 mesh, the highest filled level is at -9.0309 eV. The settings and the last cycles are below, and then, as a sample of VASP's projections, those of the highest filled band at the first k-point. The atoms are 4 H, in that order.

```
ENCUT = 500
ISMEAR = 0
SIGMA = 0.03
METAGGA = LAK
LORBIT = 1
RWIGS = 0.6

       N       E                     dE             d eps       ncg     rms          rms(c)
DAV:   5    -0.139258094549E+02   -0.11798E-04   -0.77871E-06  1722   0.196E-02    0.118E-03
DAV:   6    -0.139258111119E+02   -0.16571E-05   -0.31284E-07  1336   0.336E-03
   1 F= -.13925811E+02 E0= -.13925811E+02  d E =-.121267E-15

band     2 # energy   -9.10078582 # occ.  2.00000000
ion      s     py     pz     px    dxy    dyz    dz2    dxz  x2-y2    tot
    1  0.151  0.003  0.003  0.000  0.000  0.001  0.000  0.000  0.000  0.158
    2  0.151  0.003  0.003  0.000  0.000  0.001  0.000  0.000  0.000  0.158
    3  0.151  0.003  0.003  0.000  0.000  0.001  0.000  0.000  0.000  0.158
    4  0.151  0.003  0.003  0.000  0.000  0.001  0.000  0.000  0.000  0.158
tot    0.606  0.013  0.012  0.000  0.000  0.002  0.000  0.000  0.001  0.634
```

The filled states of r²SCAN, per eV and atom, summed from VASP's projections with a Gaussian of standard deviation 0.15 eV, and the two spectra in barns per eV and atom, are below. Rows with next to no filled states are left out.

| Binding energy (eV) | H s | H p | At 1.5 keV | At 6 keV |
| --- | --- | --- | --- | --- |
| -0.4 | 0.002 | 0.000 | 0.232 | 0.00208 |
| -0.2 | 0.043 | 0.002 | 0.926 | 0.00829 |
| 0.0 | 0.288 | 0.011 | 2.24 | 0.0201 |
| 0.2 | 0.591 | 0.023 | 3.5 | 0.0313 |
| 0.4 | 0.589 | 0.023 | 3.8 | 0.034 |
| 0.6 | 0.439 | 0.017 | 3.17 | 0.0284 |
| 0.8 | 0.269 | 0.010 | 2.27 | 0.0203 |
| 1.0 | 0.200 | 0.007 | 1.57 | 0.0141 |
| 1.2 | 0.138 | 0.005 | 1.12 | 0.01 |
| 1.4 | 0.105 | 0.004 | 0.816 | 0.00731 |
| 1.6 | 0.080 | 0.003 | 0.589 | 0.00527 |
| 1.8 | 0.050 | 0.002 | 0.384 | 0.00344 |
| 2.0 | 0.024 | 0.001 | 0.206 | 0.00185 |
| 2.2 | 0.004 | 0.000 | 0.0816 | 0.000731 |

The peaks at 1.5 keV are below. A peak's place in LAK is the energy that has the same share of the electrons above it.

| Phase | Binding energy (eV) | In LAK (eV) | Height (b/eV per atom) | Made of |
| --- | --- | --- | --- | --- |
| H2 | 0.4 ± <0.1 | 0.4 | 3.8 | H s 100% |

### TiH2, a competing phase

In r²SCAN, on a 15×15×15 mesh, the Fermi level is at 8.0699 eV. The settings and the last cycles are below, and then, as a sample of VASP's projections, those of the highest filled band at the first k-point. The atoms are 2 H, 1 Ti, in that order.

```
ENCUT = 500
ISMEAR = 0
SIGMA = 0.1
METAGGA = R2SCAN
LORBIT = 1
RWIGS = 0.6 1.45

       N       E                     dE             d eps       ncg     rms          rms(c)
DAV:   4    -0.236983378864E+02   -0.21475E-03   -0.22227E-04  5340   0.220E-01    0.180E-02
DAV:   5    -0.236983398414E+02   -0.19550E-05   -0.15382E-05  5580   0.924E-02
   1 F= -.23698340E+02 E0= -.23693466E+02  d E =-.974851E-02

band     8 # energy    7.80051619 # occ.  1.99986045
ion      s     py     pz     px    dxy    dyz    dz2    dxz  x2-y2  fy3x2   fxyz   fyz2    fz3   fxz2   fzx2    fx3    tot
    1  0.000  0.003  0.007  0.000  0.000  0.000  0.000  0.000  0.000  0.000  0.000  0.000  0.000  0.000  0.000  0.000  0.010
    2  0.000  0.003  0.007  0.000  0.000  0.000  0.000  0.000  0.000  0.000  0.000  0.000  0.000  0.000  0.000  0.000  0.010
    3 -0.000  0.000  0.000  0.000  0.562  0.034  0.000  0.259  0.000  0.000  0.000  0.000  0.000  0.000  0.000  0.000  0.856
tot   -0.000  0.006  0.013  0.001  0.563  0.034  0.000  0.259  0.000  0.000  0.000  0.000  0.000  0.000  0.000  0.000  0.876
```

In LAK, on a 15×15×15 mesh, the Fermi level is at 8.3793 eV. The settings and the last cycles are below, and then, as a sample of VASP's projections, those of the highest filled band at the first k-point. The atoms are 2 H, 1 Ti, in that order.

```
ENCUT = 500
ISMEAR = 0
SIGMA = 0.1
METAGGA = LAK
LORBIT = 1
RWIGS = 0.6 1.45

       N       E                     dE             d eps       ncg     rms          rms(c)
DAV:   5    -0.119716797706E+02   -0.25768E-04   -0.68177E-05  5484   0.214E-01    0.120E-02
DAV:   6    -0.119716821171E+02   -0.23466E-05   -0.59537E-06  4554   0.409E-02
   1 F= -.11971682E+02 E0= -.11966947E+02  d E =-.946950E-02

band     9 # energy    8.30946048 # occ.  1.67662724
ion      s     py     pz     px    dxy    dyz    dz2    dxz  x2-y2  fy3x2   fxyz   fyz2    fz3   fxz2   fzx2    fx3    tot
    1  0.264  0.000  0.000  0.000  0.000  0.000  0.000  0.000  0.000  0.000  0.000  0.000  0.000  0.000  0.000  0.000  0.264
    2  0.264  0.000  0.000  0.000  0.000  0.000  0.000  0.000  0.000  0.000  0.000  0.000  0.000  0.000  0.000  0.000  0.264
    3  0.000  0.000  0.000  0.000  0.000  0.000  0.000  0.000  0.000  0.000  0.210  0.000  0.000  0.000  0.000  0.000  0.210
tot    0.528  0.000  0.000  0.000  0.000  0.000  0.000  0.000  0.000  0.000  0.210  0.000  0.000  0.000  0.000  0.000  0.738
```

The filled states of r²SCAN, per eV and atom, summed from VASP's projections with a Gaussian of standard deviation 0.15 eV, and the two spectra in barns per eV and atom, are below. Rows with next to no filled states are left out.

| Binding energy (eV) | H s | H p | Ti s | Ti p | Ti d | Ti f | At 1.5 keV | At 6 keV |
| --- | --- | --- | --- | --- | --- | --- | --- | --- |
| -0.4 | 0.000 | 0.000 | 0.000 | 0.000 | 0.004 | 0.000 | 3 | 0.0107 |
| -0.2 | 0.000 | 0.001 | 0.000 | 0.000 | 0.059 | 0.000 | 9.21 | 0.0332 |
| 0.0 | 0.000 | 0.004 | 0.000 | 0.002 | 0.211 | 0.001 | 17.4 | 0.0639 |
| 0.2 | 0.001 | 0.005 | 0.000 | 0.002 | 0.259 | 0.001 | 21.9 | 0.0833 |
| 0.4 | 0.001 | 0.003 | 0.000 | 0.003 | 0.195 | 0.002 | 21.3 | 0.0862 |
| 0.6 | 0.001 | 0.003 | 0.000 | 0.004 | 0.172 | 0.002 | 19.4 | 0.085 |
| 0.8 | 0.002 | 0.003 | 0.000 | 0.004 | 0.156 | 0.002 | 18.3 | 0.088 |
| 1.0 | 0.002 | 0.003 | 0.000 | 0.005 | 0.160 | 0.002 | 18.2 | 0.095 |
| 1.2 | 0.003 | 0.003 | 0.000 | 0.006 | 0.148 | 0.002 | 18.4 | 0.105 |
| 1.4 | 0.004 | 0.003 | 0.000 | 0.007 | 0.153 | 0.003 | 18.7 | 0.117 |
| 1.6 | 0.003 | 0.003 | 0.001 | 0.008 | 0.143 | 0.002 | 19 | 0.131 |
| 1.8 | 0.003 | 0.003 | 0.001 | 0.009 | 0.142 | 0.002 | 19.2 | 0.148 |
| 2.0 | 0.003 | 0.003 | 0.002 | 0.009 | 0.135 | 0.002 | 19 | 0.164 |
| 2.2 | 0.004 | 0.003 | 0.002 | 0.009 | 0.127 | 0.002 | 17.7 | 0.172 |
| 2.4 | 0.005 | 0.002 | 0.003 | 0.006 | 0.100 | 0.002 | 14.9 | 0.166 |
| 2.6 | 0.004 | 0.002 | 0.003 | 0.004 | 0.069 | 0.001 | 11.4 | 0.147 |
| 2.8 | 0.002 | 0.001 | 0.003 | 0.002 | 0.045 | 0.001 | 8.2 | 0.12 |
| 3.0 | 0.006 | 0.001 | 0.002 | 0.001 | 0.036 | 0.001 | 5.74 | 0.0884 |
| 3.2 | 0.007 | 0.001 | 0.001 | 0.001 | 0.024 | 0.002 | 3.77 | 0.0542 |
| 3.4 | 0.007 | 0.000 | 0.000 | 0.000 | 0.013 | 0.002 | 2.37 | 0.0267 |
| 3.6 | 0.007 | 0.000 | 0.000 | 0.000 | 0.012 | 0.002 | 1.87 | 0.0136 |
| 3.8 | 0.010 | 0.000 | 0.000 | 0.001 | 0.016 | 0.002 | 2.11 | 0.0121 |
| 4.0 | 0.014 | 0.000 | 0.000 | 0.001 | 0.022 | 0.003 | 2.6 | 0.0149 |
| 4.2 | 0.014 | 0.000 | 0.000 | 0.001 | 0.022 | 0.002 | 3.12 | 0.019 |
| 4.4 | 0.016 | 0.000 | 0.000 | 0.002 | 0.025 | 0.003 | 3.93 | 0.0258 |
| 4.6 | 0.024 | 0.000 | 0.000 | 0.003 | 0.035 | 0.004 | 5.12 | 0.0362 |
| 4.8 | 0.026 | 0.000 | 0.000 | 0.004 | 0.037 | 0.004 | 6.69 | 0.0514 |
| 5.0 | 0.034 | 0.000 | 0.000 | 0.006 | 0.047 | 0.004 | 9.21 | 0.0779 |
| 5.2 | 0.044 | 0.001 | 0.000 | 0.011 | 0.058 | 0.005 | 13.8 | 0.13 |
| 5.4 | 0.061 | 0.001 | 0.000 | 0.019 | 0.072 | 0.006 | 22.8 | 0.241 |
| 5.6 | 0.098 | 0.001 | 0.000 | 0.043 | 0.094 | 0.008 | 38.7 | 0.444 |
| 5.8 | 0.168 | 0.001 | 0.000 | 0.088 | 0.132 | 0.011 | 57.2 | 0.685 |
| 6.0 | 0.216 | 0.001 | 0.001 | 0.112 | 0.168 | 0.012 | 65.2 | 0.798 |
| 6.2 | 0.160 | 0.000 | 0.002 | 0.071 | 0.145 | 0.007 | 56.7 | 0.719 |
| 6.4 | 0.111 | 0.000 | 0.005 | 0.037 | 0.121 | 0.003 | 42.8 | 0.605 |
| 6.6 | 0.084 | 0.000 | 0.009 | 0.028 | 0.085 | 0.002 | 34.5 | 0.595 |
| 6.8 | 0.068 | 0.000 | 0.013 | 0.029 | 0.051 | 0.002 | 31.5 | 0.66 |
| 7.0 | 0.057 | 0.000 | 0.015 | 0.024 | 0.040 | 0.002 | 31 | 0.741 |
| 7.2 | 0.060 | 0.000 | 0.020 | 0.025 | 0.039 | 0.002 | 31.7 | 0.83 |
| 7.4 | 0.055 | 0.000 | 0.021 | 0.022 | 0.034 | 0.001 | 32.8 | 0.917 |
| 7.6 | 0.058 | 0.000 | 0.026 | 0.021 | 0.036 | 0.001 | 33.6 | 0.989 |
| 7.8 | 0.054 | 0.000 | 0.027 | 0.019 | 0.032 | 0.001 | 33.2 | 1.02 |
| 8.0 | 0.045 | 0.000 | 0.025 | 0.016 | 0.023 | 0.001 | 31.4 | 0.994 |
| 8.2 | 0.042 | 0.000 | 0.026 | 0.016 | 0.017 | 0.001 | 28.9 | 0.936 |
| 8.4 | 0.032 | 0.000 | 0.021 | 0.013 | 0.010 | 0.001 | 25.7 | 0.852 |
| 8.6 | 0.027 | 0.000 | 0.020 | 0.011 | 0.006 | 0.000 | 23.4 | 0.795 |
| 8.8 | 0.028 | 0.000 | 0.022 | 0.011 | 0.006 | 0.000 | 22.1 | 0.769 |
| 9.0 | 0.023 | 0.000 | 0.019 | 0.009 | 0.004 | 0.000 | 20.2 | 0.717 |
| 9.2 | 0.018 | 0.000 | 0.016 | 0.007 | 0.002 | 0.000 | 18.4 | 0.667 |
| 9.4 | 0.021 | 0.000 | 0.020 | 0.007 | 0.002 | 0.000 | 17.5 | 0.649 |
| 9.6 | 0.017 | 0.000 | 0.017 | 0.006 | 0.001 | 0.000 | 16.2 | 0.609 |
| 9.8 | 0.013 | 0.000 | 0.014 | 0.004 | 0.001 | 0.000 | 14.5 | 0.558 |
| 10.0 | 0.014 | 0.000 | 0.016 | 0.004 | 0.001 | 0.000 | 13.5 | 0.528 |
| 10.2 | 0.012 | 0.000 | 0.014 | 0.003 | 0.000 | 0.000 | 12.2 | 0.486 |
| 10.4 | 0.010 | 0.000 | 0.012 | 0.002 | 0.000 | 0.000 | 10.8 | 0.435 |
| 10.6 | 0.010 | 0.000 | 0.012 | 0.002 | 0.000 | 0.000 | 9.43 | 0.387 |
| 10.8 | 0.007 | 0.000 | 0.009 | 0.001 | 0.000 | 0.000 | 7.87 | 0.328 |
| 11.0 | 0.006 | 0.000 | 0.008 | 0.001 | 0.000 | 0.000 | 6.01 | 0.254 |
| 11.2 | 0.004 | 0.000 | 0.005 | 0.000 | 0.000 | 0.000 | 3.92 | 0.167 |
| 11.4 | 0.001 | 0.000 | 0.002 | 0.000 | 0.000 | 0.000 | 1.95 | 0.084 |

The peaks at 1.5 keV are below. A peak's place in LAK is the energy that has the same share of the electrons above it.

| Phase | Binding energy (eV) | In LAK (eV) | Height (b/eV per atom) | Made of |
| --- | --- | --- | --- | --- |
| TiH2 | 0.3 ± <0.1 | 0.3 | 22.1 | Ti d 93% |
| TiH2 | 6.0 ± 0.3 | 6.3 | 65.2 | Ti p 75%, Ti d 22% |

### YH3, a competing phase

In r²SCAN, on a 5×5×4 mesh, the highest filled level is at 2.7086 eV. The settings and the last cycles are below, and then, as a sample of VASP's projections, those of the highest filled band at the first k-point. The atoms are 18 H, 6 Y, in that order.

```
ENCUT = 500
ISMEAR = 0
SIGMA = 0.03
METAGGA = R2SCAN
LORBIT = 1
RWIGS = 0.6 1.45

       N       E                     dE             d eps       ncg     rms          rms(c)
DAV:   6    -0.201134891341E+03    0.42823E-03   -0.82909E-04  2264   0.105E-01    0.212E-01
DAV:   7    -0.201134883310E+03    0.80317E-05   -0.12874E-04  2368   0.390E-02
   1 F= -.20113488E+03 E0= -.20113488E+03  d E =-.460431E-05

band    42 # energy    2.70862908 # occ.  1.99662940
ion      s     py     pz     px    dxy    dyz    dz2    dxz  x2-y2  fy3x2   fxyz   fyz2    fz3   fxz2   fzx2    fx3    tot
    1  0.035  0.000  0.000  0.000  0.000  0.000  0.000  0.000  0.000  0.000  0.000  0.000  0.000  0.000  0.000  0.000  0.035
    2  0.035  0.000  0.000  0.000  0.000  0.000  0.000  0.000  0.000  0.000  0.000  0.000  0.000  0.000  0.000  0.000  0.035
    3  0.035  0.000  0.000  0.000  0.000  0.000  0.000  0.000  0.000  0.000  0.000  0.000  0.000  0.000  0.000  0.000  0.035
    4  0.035  0.000  0.000  0.000  0.000  0.000  0.000  0.000  0.000  0.000  0.000  0.000  0.000  0.000  0.000  0.000  0.035
    5  0.035  0.000  0.000  0.000  0.000  0.000  0.000  0.000  0.000  0.000  0.000  0.000  0.000  0.000  0.000  0.000  0.035
    6  0.035  0.000  0.000  0.000  0.000  0.000  0.000  0.000  0.000  0.000  0.000  0.000  0.000  0.000  0.000  0.000  0.035
    7  0.034  0.000  0.000  0.000  0.000  0.000  0.000  0.000  0.000  0.000  0.000  0.000  0.000  0.000  0.000  0.000  0.034
    8  0.034  0.000  0.000  0.000  0.000  0.000  0.000  0.000  0.000  0.000  0.000  0.000  0.000  0.000  0.000  0.000  0.034
    9  0.034  0.000  0.000  0.000  0.000  0.000  0.000  0.000  0.000  0.000  0.000  0.000  0.000  0.000  0.000  0.000  0.034
   10  0.034  0.000  0.000  0.000  0.000  0.000  0.000  0.000  0.000  0.000  0.000  0.000  0.000  0.000  0.000  0.000  0.034
   11  0.034  0.000  0.000  0.000  0.000  0.000  0.000  0.000  0.000  0.000  0.000  0.000  0.000  0.000  0.000  0.000  0.034
   12  0.034  0.000  0.000  0.000  0.000  0.000  0.000  0.000  0.000  0.000  0.000  0.000  0.000  0.000  0.000  0.000  0.034
   13  0.002  0.000  0.000  0.000  0.000  0.000  0.000  0.000  0.000  0.000  0.000  0.000  0.000  0.000  0.000  0.000  0.002
   14  0.002  0.000  0.000  0.000  0.000  0.000  0.000  0.000  0.000  0.000  0.000  0.000  0.000  0.000  0.000  0.000  0.002
   15  0.001  0.000  0.000  0.000  0.000  0.000  0.000  0.000  0.000  0.000  0.000  0.000  0.000  0.000  0.000  0.000  0.001
   16  0.001  0.000  0.000  0.000  0.000  0.000  0.000  0.000  0.000  0.000  0.000  0.000  0.000  0.000  0.000  0.000  0.001
   17  0.001  0.000  0.000  0.000  0.000  0.000  0.000  0.000  0.000  0.000  0.000  0.000  0.000  0.000  0.000  0.000  0.001
   18  0.001  0.000  0.000  0.000  0.000  0.000  0.000  0.000  0.000  0.000  0.000  0.000  0.000  0.000  0.000  0.000  0.001
   19  0.000  0.001  0.000  0.000  0.000  0.000  0.000  0.000  0.000  0.000  0.000  0.000  0.007  0.000  0.000  0.000  0.009
   20  0.000  0.000  0.000  0.001  0.000  0.000  0.000  0.000  0.001  0.000  0.000  0.000  0.007  0.000  0.000  0.000  0.009
   21  0.000  0.001  0.000  0.000  0.000  0.000  0.000  0.000  0.000  0.000  0.000  0.000  0.007  0.000  0.000  0.000  0.009
   22  0.000  0.001  0.000  0.000  0.000  0.000  0.000  0.000  0.000  0.000  0.000  0.000  0.007  0.000  0.000  0.000  0.009
   23  0.000  0.000  0.000  0.001  0.000  0.000  0.000  0.000  0.001  0.000  0.000  0.000  0.007  0.000  0.000  0.000  0.009
   24  0.000  0.001  0.000  0.000  0.000  0.000  0.000  0.000  0.000  0.000  0.000  0.000  0.007  0.000  0.000  0.000  0.009
tot    0.420  0.002  0.003  0.002  0.002  0.001  0.000  0.001  0.002  0.000  0.000  0.001  0.041  0.001  0.000  0.000  0.476
```

In LAK, on a 5×5×4 mesh, the highest filled level is at 2.7401 eV. The settings and the last cycles are below, and then, as a sample of VASP's projections, those of the highest filled band at the first k-point. The atoms are 18 H, 6 Y, in that order.

```
ENCUT = 500
ISMEAR = 0
SIGMA = 0.03
METAGGA = LAK
LORBIT = 1
RWIGS = 0.6 1.45

       N       E                     dE             d eps       ncg     rms          rms(c)
DAV:   7     0.186351495155E+02   -0.92682E-05   -0.32451E-04  2512   0.702E-02    0.551E-02
DAV:   8     0.186351267245E+02   -0.22791E-04   -0.13815E-05  1600   0.155E-02
   1 F= 0.18635127E+02 E0= 0.18635127E+02  d E =-.112394E-19

band    42 # energy    2.74008785 # occ.  2.00000000
ion      s     py     pz     px    dxy    dyz    dz2    dxz  x2-y2  fy3x2   fxyz   fyz2    fz3   fxz2   fzx2    fx3    tot
    1  0.035  0.000  0.000  0.000  0.000  0.000  0.000  0.000  0.000  0.000  0.000  0.000  0.000  0.000  0.000  0.000  0.035
    2  0.035  0.000  0.000  0.000  0.000  0.000  0.000  0.000  0.000  0.000  0.000  0.000  0.000  0.000  0.000  0.000  0.035
    3  0.035  0.000  0.000  0.000  0.000  0.000  0.000  0.000  0.000  0.000  0.000  0.000  0.000  0.000  0.000  0.000  0.035
    4  0.035  0.000  0.000  0.000  0.000  0.000  0.000  0.000  0.000  0.000  0.000  0.000  0.000  0.000  0.000  0.000  0.035
    5  0.035  0.000  0.000  0.000  0.000  0.000  0.000  0.000  0.000  0.000  0.000  0.000  0.000  0.000  0.000  0.000  0.035
    6  0.035  0.000  0.000  0.000  0.000  0.000  0.000  0.000  0.000  0.000  0.000  0.000  0.000  0.000  0.000  0.000  0.035
    7  0.034  0.000  0.000  0.000  0.000  0.000  0.000  0.000  0.000  0.000  0.000  0.000  0.000  0.000  0.000  0.000  0.034
    8  0.034  0.000  0.000  0.000  0.000  0.000  0.000  0.000  0.000  0.000  0.000  0.000  0.000  0.000  0.000  0.000  0.034
    9  0.034  0.000  0.000  0.000  0.000  0.000  0.000  0.000  0.000  0.000  0.000  0.000  0.000  0.000  0.000  0.000  0.034
   10  0.034  0.000  0.000  0.000  0.000  0.000  0.000  0.000  0.000  0.000  0.000  0.000  0.000  0.000  0.000  0.000  0.034
   11  0.034  0.000  0.000  0.000  0.000  0.000  0.000  0.000  0.000  0.000  0.000  0.000  0.000  0.000  0.000  0.000  0.034
   12  0.034  0.000  0.000  0.000  0.000  0.000  0.000  0.000  0.000  0.000  0.000  0.000  0.000  0.000  0.000  0.000  0.034
   13  0.002  0.000  0.000  0.000  0.000  0.000  0.000  0.000  0.000  0.000  0.000  0.000  0.000  0.000  0.000  0.000  0.002
   14  0.002  0.000  0.000  0.000  0.000  0.000  0.000  0.000  0.000  0.000  0.000  0.000  0.000  0.000  0.000  0.000  0.002
   15  0.001  0.000  0.000  0.000  0.000  0.000  0.000  0.000  0.000  0.000  0.000  0.000  0.000  0.000  0.000  0.000  0.001
   16  0.001  0.000  0.000  0.000  0.000  0.000  0.000  0.000  0.000  0.000  0.000  0.000  0.000  0.000  0.000  0.000  0.001
   17  0.001  0.000  0.000  0.000  0.000  0.000  0.000  0.000  0.000  0.000  0.000  0.000  0.000  0.000  0.000  0.000  0.001
   18  0.001  0.000  0.000  0.000  0.000  0.000  0.000  0.000  0.000  0.000  0.000  0.000  0.000  0.000  0.000  0.000  0.001
   19  0.000  0.001  0.000  0.000  0.000  0.000  0.000  0.000  0.000  0.000  0.000  0.000  0.007  0.000  0.000  0.000  0.009
   20  0.000  0.000  0.000  0.001  0.000  0.000  0.000  0.000  0.000  0.000  0.000  0.000  0.007  0.000  0.000  0.000  0.009
   21  0.000  0.001  0.000  0.000  0.000  0.000  0.000  0.000  0.000  0.000  0.000  0.000  0.007  0.000  0.000  0.000  0.009
   22  0.000  0.001  0.000  0.000  0.000  0.000  0.000  0.000  0.000  0.000  0.000  0.000  0.007  0.000  0.000  0.000  0.009
   23  0.000  0.000  0.000  0.001  0.000  0.000  0.000  0.000  0.000  0.000  0.000  0.000  0.007  0.000  0.000  0.000  0.009
   24  0.000  0.001  0.000  0.000  0.000  0.000  0.000  0.000  0.000  0.000  0.000  0.000  0.007  0.000  0.000  0.000  0.009
tot    0.419  0.002  0.003  0.002  0.001  0.001  0.000  0.001  0.001  0.000  0.000  0.001  0.041  0.001  0.000  0.000  0.474
```

The filled states of r²SCAN, per eV and atom, summed from VASP's projections with a Gaussian of standard deviation 0.15 eV, and the two spectra in barns per eV and atom, are below. Rows with next to no filled states are left out.

| Binding energy (eV) | H s | Y s | Y p | Y d | Y f | At 1.5 keV | At 6 keV |
| --- | --- | --- | --- | --- | --- | --- | --- |
| 0.2 | 0.002 | 0.000 | 0.000 | 0.000 | 0.000 | 0.33 | 0.004 |
| 0.4 | 0.006 | 0.000 | 0.000 | 0.001 | 0.001 | 0.557 | 0.00636 |
| 0.6 | 0.004 | 0.000 | 0.000 | 0.001 | 0.000 | 0.804 | 0.00845 |
| 0.8 | 0.003 | 0.000 | 0.000 | 0.001 | 0.000 | 1.46 | 0.0142 |
| 1.0 | 0.013 | 0.000 | 0.000 | 0.005 | 0.001 | 2.53 | 0.0242 |
| 1.2 | 0.013 | 0.000 | 0.000 | 0.005 | 0.001 | 3.46 | 0.0334 |
| 1.4 | 0.012 | 0.000 | 0.000 | 0.006 | 0.001 | 4.74 | 0.0475 |
| 1.6 | 0.020 | 0.000 | 0.000 | 0.011 | 0.002 | 7.09 | 0.0741 |
| 1.8 | 0.031 | 0.000 | 0.001 | 0.017 | 0.002 | 9.57 | 0.103 |
| 2.0 | 0.028 | 0.000 | 0.001 | 0.015 | 0.002 | 11.6 | 0.131 |
| 2.2 | 0.032 | 0.000 | 0.001 | 0.018 | 0.002 | 15.2 | 0.181 |
| 2.4 | 0.054 | 0.001 | 0.002 | 0.033 | 0.003 | 20.6 | 0.256 |
| 2.6 | 0.059 | 0.001 | 0.002 | 0.037 | 0.003 | 26.1 | 0.349 |
| 2.8 | 0.056 | 0.001 | 0.003 | 0.034 | 0.003 | 35.9 | 0.542 |
| 3.0 | 0.102 | 0.001 | 0.009 | 0.060 | 0.004 | 54.3 | 0.908 |
| 3.2 | 0.157 | 0.002 | 0.018 | 0.089 | 0.005 | 73.2 | 1.28 |
| 3.4 | 0.156 | 0.001 | 0.019 | 0.087 | 0.004 | 80.9 | 1.45 |
| 3.6 | 0.144 | 0.001 | 0.016 | 0.082 | 0.004 | 79.9 | 1.46 |
| 3.8 | 0.130 | 0.001 | 0.019 | 0.070 | 0.003 | 78.8 | 1.54 |
| 4.0 | 0.136 | 0.001 | 0.026 | 0.065 | 0.002 | 78.6 | 1.67 |
| 4.2 | 0.118 | 0.001 | 0.027 | 0.050 | 0.002 | 73 | 1.66 |
| 4.4 | 0.087 | 0.001 | 0.022 | 0.033 | 0.001 | 61.9 | 1.48 |
| 4.6 | 0.079 | 0.003 | 0.017 | 0.033 | 0.001 | 50.5 | 1.25 |
| 4.8 | 0.061 | 0.004 | 0.011 | 0.025 | 0.000 | 40.6 | 1.06 |
| 5.0 | 0.045 | 0.005 | 0.008 | 0.016 | 0.000 | 34.1 | 0.979 |
| 5.2 | 0.048 | 0.006 | 0.010 | 0.014 | 0.000 | 32.2 | 1.01 |
| 5.4 | 0.052 | 0.008 | 0.010 | 0.014 | 0.000 | 31.3 | 1.05 |
| 5.6 | 0.040 | 0.007 | 0.007 | 0.010 | 0.000 | 29.5 | 1.04 |
| 5.8 | 0.042 | 0.008 | 0.008 | 0.008 | 0.000 | 27.9 | 1.04 |
| 6.0 | 0.042 | 0.009 | 0.008 | 0.007 | 0.000 | 25.6 | 0.996 |
| 6.2 | 0.029 | 0.007 | 0.005 | 0.005 | 0.000 | 21.3 | 0.858 |
| 6.4 | 0.020 | 0.006 | 0.004 | 0.003 | 0.000 | 18.1 | 0.766 |
| 6.6 | 0.029 | 0.009 | 0.005 | 0.003 | 0.000 | 17.2 | 0.759 |
| 6.8 | 0.024 | 0.008 | 0.004 | 0.002 | 0.000 | 15 | 0.678 |
| 7.0 | 0.012 | 0.004 | 0.002 | 0.001 | 0.000 | 11.3 | 0.531 |
| 7.2 | 0.013 | 0.005 | 0.002 | 0.000 | 0.000 | 9.63 | 0.471 |
| 7.4 | 0.017 | 0.006 | 0.002 | 0.000 | 0.000 | 9.06 | 0.457 |
| 7.6 | 0.011 | 0.004 | 0.001 | 0.000 | 0.000 | 7.38 | 0.382 |
| 7.8 | 0.007 | 0.003 | 0.001 | 0.000 | 0.000 | 5.43 | 0.291 |
| 8.0 | 0.007 | 0.003 | 0.000 | 0.000 | 0.000 | 4.13 | 0.23 |
| 8.2 | 0.005 | 0.002 | 0.000 | 0.000 | 0.000 | 2.9 | 0.166 |
| 8.4 | 0.002 | 0.001 | 0.000 | 0.000 | 0.000 | 1.56 | 0.0907 |
| 8.6 | 0.000 | 0.000 | 0.000 | 0.000 | 0.000 | 0.585 | 0.0346 |
| 22.4 | 0.000 | 0.000 | 0.004 | 0.000 | 0.000 | 262 | 8.36 |
| 22.6 | 0.000 | 0.000 | 0.155 | 0.000 | 0.000 | 1090 | 34.8 |
| 22.8 | 0.001 | 0.000 | 1.272 | 0.000 | 0.000 | 2650 | 84.3 |
| 23.0 | 0.003 | 0.000 | 2.656 | 0.000 | 0.000 | 3860 | 123 |
| 23.2 | 0.006 | 0.000 | 2.075 | 0.000 | 0.000 | 3500 | 112 |
| 23.4 | 0.004 | 0.000 | 0.800 | 0.000 | 0.000 | 2030 | 64.8 |
| 23.6 | 0.001 | 0.000 | 0.099 | 0.000 | 0.000 | 752 | 24 |
| 23.8 | 0.000 | 0.000 | 0.003 | 0.000 | 0.000 | 171 | 5.46 |

The peaks at 1.5 keV are below. A peak's place in LAK is the energy that has the same share of the electrons above it.

| Phase | Binding energy (eV) | In LAK (eV) | Height (b/eV per atom) | Made of |
| --- | --- | --- | --- | --- |
| YH3 | 3.4 ± 0.1 | 3.3 | 80.9 | Y d 59%, Y p 37% |
| YH3 | 23.1 ± 0.1 | 23.2 | 3890 | Y p 100% |

### Pb, a competing phase

In r²SCAN, on a 13×13×13 mesh, the Fermi level is at 3.7157 eV. The settings and the last cycles are below, and then, as a sample of VASP's projections, those of the highest filled band at the first k-point. The atoms are 1 Pb, in that order.

```
ENCUT = 500
ISMEAR = 0
SIGMA = 0.1
METAGGA = R2SCAN
LORBIT = 1
RWIGS = 1.45

       N       E                     dE             d eps       ncg     rms          rms(c)
DAV:   6    -0.560478655149E+02   -0.20123E-05   -0.41151E-07  2760   0.127E-02    0.625E-04
DAV:   7    -0.560478663838E+02   -0.86895E-06   -0.92172E-08  1856   0.382E-03
   1 F= -.56047866E+02 E0= -.56046453E+02  d E =-.282617E-02

band     7 # energy   -8.60675709 # occ.  2.00000000
ion      s     py     pz     px    dxy    dyz    dz2    dxz  x2-y2  fy3x2   fxyz   fyz2    fz3   fxz2   fzx2    fx3    tot
    1  0.534  0.000  0.000  0.000  0.000  0.000  0.000  0.000  0.000  0.000  0.000  0.000  0.000  0.000  0.000  0.000  0.534
```

In LAK, on a 13×13×13 mesh, the Fermi level is at 4.1337 eV. The settings and the last cycles are below, and then, as a sample of VASP's projections, those of the highest filled band at the first k-point. The atoms are 1 Pb, in that order.

```
ENCUT = 500
ISMEAR = 0
SIGMA = 0.1
METAGGA = LAK
LORBIT = 1
RWIGS = 1.45

       N       E                     dE             d eps       ncg     rms          rms(c)
DAV:   8     0.543987261571E+02    0.18028E-05   -0.38584E-07  2160   0.994E-03    0.299E-04
DAV:   9     0.543987269377E+02    0.78067E-06   -0.16968E-07  1600   0.110E-02
   1 F= 0.54398727E+02 E0= 0.54400453E+02  d E =-.345284E-02

band     7 # energy   -8.39794423 # occ.  2.00000000
ion      s     py     pz     px    dxy    dyz    dz2    dxz  x2-y2  fy3x2   fxyz   fyz2    fz3   fxz2   fzx2    fx3    tot
    1  0.543  0.000  0.000  0.000  0.000  0.000  0.000  0.000  0.000  0.000  0.000  0.000  0.000  0.000  0.000  0.000  0.543
```

The filled states of r²SCAN, per eV and atom, summed from VASP's projections with a Gaussian of standard deviation 0.15 eV, and the two spectra in barns per eV and atom, are below. Rows with next to no filled states are left out.

| Binding energy (eV) | Pb s | Pb p | Pb d | At 1.5 keV | At 6 keV |
| --- | --- | --- | --- | --- | --- |
| -0.4 | 0.000 | 0.002 | 0.000 | 16.2 | 1.07 |
| -0.2 | 0.005 | 0.022 | 0.001 | 51.9 | 3.41 |
| 0.0 | 0.016 | 0.090 | 0.007 | 104 | 6.82 |
| 0.2 | 0.016 | 0.121 | 0.011 | 147 | 9.59 |
| 0.4 | 0.018 | 0.124 | 0.010 | 175 | 11.6 |
| 0.6 | 0.040 | 0.154 | 0.009 | 205 | 13.7 |
| 0.8 | 0.039 | 0.188 | 0.013 | 231 | 15.5 |
| 1.0 | 0.033 | 0.199 | 0.014 | 233 | 15.6 |
| 1.2 | 0.039 | 0.165 | 0.009 | 201 | 13.7 |
| 1.4 | 0.029 | 0.091 | 0.004 | 174 | 12 |
| 1.6 | 0.043 | 0.131 | 0.005 | 191 | 13.3 |
| 1.8 | 0.056 | 0.216 | 0.009 | 233 | 16.1 |
| 2.0 | 0.043 | 0.195 | 0.009 | 258 | 17.8 |
| 2.2 | 0.037 | 0.223 | 0.010 | 280 | 19.3 |
| 2.4 | 0.045 | 0.290 | 0.012 | 298 | 20.5 |
| 2.6 | 0.036 | 0.258 | 0.010 | 281 | 19.3 |
| 2.8 | 0.020 | 0.193 | 0.008 | 240 | 16.5 |
| 3.0 | 0.016 | 0.197 | 0.007 | 202 | 13.9 |
| 3.2 | 0.015 | 0.152 | 0.005 | 161 | 11.1 |
| 3.4 | 0.009 | 0.099 | 0.003 | 119 | 8.28 |
| 3.6 | 0.004 | 0.077 | 0.002 | 90.5 | 6.3 |
| 3.8 | 0.005 | 0.080 | 0.002 | 72.8 | 5.09 |
| 4.0 | 0.002 | 0.055 | 0.001 | 53.8 | 3.79 |
| 4.2 | 0.001 | 0.030 | 0.000 | 33.3 | 2.36 |
| 4.4 | 0.000 | 0.017 | 0.000 | 17.1 | 1.22 |
| 4.6 | 0.000 | 0.002 | 0.000 | 6.59 | 0.473 |
| 6.6 | 0.001 | 0.000 | 0.000 | 21.8 | 1.66 |
| 6.8 | 0.035 | 0.000 | 0.000 | 84.7 | 6.47 |
| 7.0 | 0.216 | 0.001 | 0.002 | 202 | 15.4 |
| 7.2 | 0.430 | 0.004 | 0.004 | 317 | 24.1 |
| 7.4 | 0.419 | 0.006 | 0.004 | 368 | 28 |
| 7.6 | 0.393 | 0.008 | 0.005 | 379 | 28.7 |
| 7.8 | 0.419 | 0.011 | 0.006 | 384 | 29 |
| 8.0 | 0.418 | 0.011 | 0.007 | 380 | 28.6 |
| 8.2 | 0.349 | 0.011 | 0.007 | 374 | 28 |
| 8.4 | 0.414 | 0.014 | 0.009 | 377 | 28.1 |
| 8.6 | 0.409 | 0.015 | 0.009 | 357 | 26.6 |
| 8.8 | 0.290 | 0.013 | 0.006 | 300 | 22.4 |
| 9.0 | 0.219 | 0.011 | 0.004 | 252 | 18.8 |
| 9.2 | 0.253 | 0.014 | 0.005 | 233 | 17.4 |
| 9.4 | 0.227 | 0.013 | 0.004 | 217 | 16.3 |
| 9.6 | 0.204 | 0.012 | 0.003 | 191 | 14.4 |
| 9.8 | 0.149 | 0.009 | 0.002 | 167 | 12.6 |
| 10.0 | 0.161 | 0.009 | 0.002 | 159 | 12 |
| 10.2 | 0.187 | 0.010 | 0.002 | 155 | 11.8 |
| 10.4 | 0.138 | 0.007 | 0.001 | 138 | 10.5 |
| 10.6 | 0.113 | 0.006 | 0.001 | 121 | 9.27 |
| 10.8 | 0.133 | 0.006 | 0.001 | 116 | 8.87 |
| 11.0 | 0.127 | 0.005 | 0.001 | 107 | 8.24 |
| 11.2 | 0.090 | 0.003 | 0.000 | 93.8 | 7.22 |
| 11.4 | 0.097 | 0.003 | 0.000 | 83.6 | 6.45 |
| 11.6 | 0.086 | 0.002 | 0.000 | 73.4 | 5.68 |
| 11.8 | 0.065 | 0.001 | 0.000 | 59.8 | 4.64 |
| 12.0 | 0.055 | 0.001 | 0.000 | 44.5 | 3.45 |
| 12.2 | 0.030 | 0.000 | 0.000 | 27.4 | 2.13 |
| 12.4 | 0.008 | 0.000 | 0.000 | 12.4 | 0.967 |
| 12.6 | 0.001 | 0.000 | 0.000 | 3.8 | 0.295 |
| 17.0 | 0.000 | 0.000 | 0.027 | 3360 | 134 |
| 17.2 | 0.000 | 0.000 | 1.046 | 14100 | 562 |
| 17.4 | 0.001 | 0.001 | 8.485 | 34900 | 1390 |
| 17.6 | 0.004 | 0.003 | 18.807 | 51700 | 2060 |
| 17.8 | 0.006 | 0.003 | 15.427 | 46700 | 1860 |
| 18.0 | 0.002 | 0.001 | 4.255 | 25500 | 1020 |
| 18.2 | 0.000 | 0.000 | 0.305 | 8360 | 332 |
| 18.4 | 0.000 | 0.000 | 0.005 | 1600 | 63.8 |

The peaks at 1.5 keV are below. A peak's place in LAK is the energy that has the same share of the electrons above it.

| Phase | Binding energy (eV) | In LAK (eV) | Height (b/eV per atom) | Made of |
| --- | --- | --- | --- | --- |
| Pb | 0.9 ± <0.1 | 0.9 | 236 | Pb p 67%, Pb d 19%, Pb s 13% |
| Pb | 2.4 ± <0.1 | 2.4 | 298 | Pb p 75%, Pb d 14%, Pb s 11% |
| Pb | 7.8 ± 0.3 | 8.1 | 384 | Pb s 92% |
| Pb | 17.7 ± 0.3 | 18.0 | 52300 | Pb d 100% |

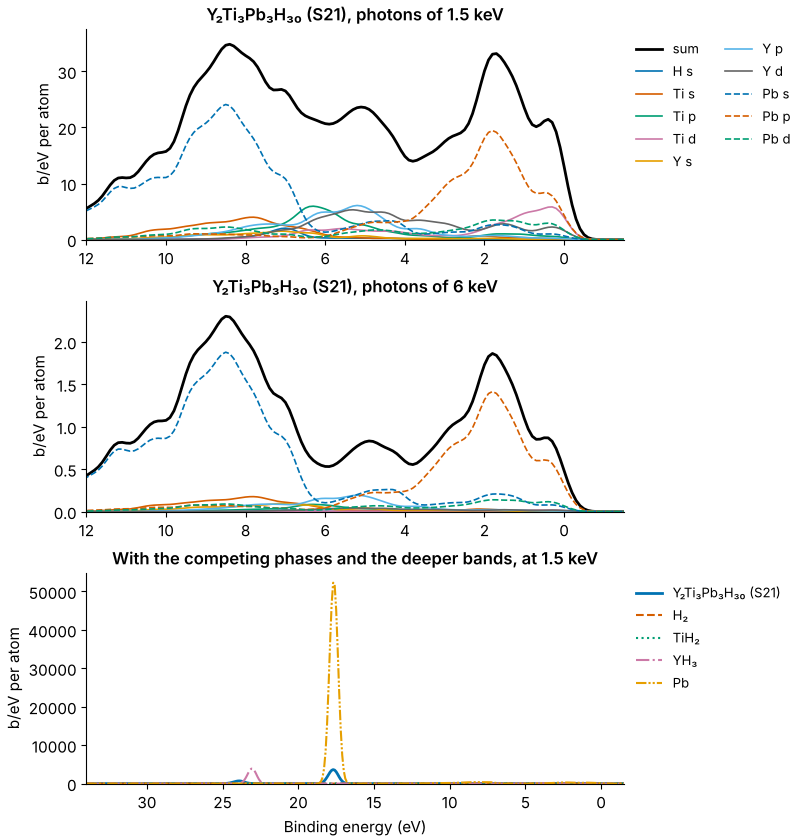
The valence photoemission of Y2Ti3Pb3H30 (S21) in r²SCAN without spin–orbit coupling, by orbital at two photon energies, and beside its competing phases. Each crystal's energies are counted from its own valence top, or Fermi level if it has no gap, and lines are drawn 0.6 eV wide. The first two panels are scaled to the upper band, so a deeper peak may run off them.

### Wall times

Each is the whole time from the start to the converged result. Like runs can differ several times over from one machine to another.

```
VASP, r²SCAN, valence states, Y2Ti3Pb3H30 (S21), 38 atoms, 500 eV, 11×11×1 k-points: 33.4 min on 16 virtual CPU cores (AMD EPYC)
VASP, LAK, valence states, Y2Ti3Pb3H30 (S21), 38 atoms, 500 eV, 11×11×1 k-points: 17.9 min on 16 virtual CPU cores (AMD EPYC)
VASP, r²SCAN, valence states, H2, 4 atoms, 500 eV, 8×8×6 k-points: 0.12 min on 16 virtual CPU cores (AMD EPYC)
VASP, LAK, valence states, H2, 4 atoms, 500 eV, 8×8×6 k-points: 0.13 min on 16 virtual CPU cores (AMD EPYC)
VASP, r²SCAN, valence states, TiH2, 3 atoms, 500 eV, 15×15×15 k-points: 0.23 min on 16 virtual CPU cores (AMD EPYC)
VASP, LAK, valence states, TiH2, 3 atoms, 500 eV, 15×15×15 k-points: 0.17 min on 16 virtual CPU cores (AMD EPYC)
VASP, r²SCAN, valence states, YH3, 24 atoms, 500 eV, 5×5×4 k-points: 1.4 min on 16 virtual CPU cores (Intel(R) Xeon(R) Processor @ 2.80GHz)
VASP, LAK, valence states, YH3, 24 atoms, 500 eV, 5×5×4 k-points: 1.8 min on 16 virtual CPU cores (AMD EPYC)
VASP, r²SCAN, valence states, Pb, 1 atoms, 500 eV, 13×13×13 k-points: 0.15 min on 16 virtual CPU cores (Intel(R) Xeon(R) Processor)
VASP, LAK, valence states, Pb, 1 atoms, 500 eV, 13×13×13 k-points: 0.37 min on 16 virtual CPU cores (Intel(R) Xeon(R) Processor @ 2.80GHz)
```

## X-ray absorption at the K edges of Y2Ti3Pb3H30, polymorph S21

At a K edge an X-ray lifts a 1s electron into the empty states that have p character at the same atom. The edge's place follows the atom's charge, and its shape the neighbours' arrangement, so it is a fingerprint of the site that needs no long-range order. An electron-loss spectrum at small angles has the same shape.

The hole pulls those states down, so it is put in. For each absorbing site a supercell is converged in r²SCAN at a cutoff of 450 eV, with the atoms held and one electron taken from that atom's 1s shell. With that density held, many more bands are found on a mesh at least as fine, and VASP sums the dipole transitions into the imaginary permittivity ε₂. It prints that multiplied by the factor CH_AMPLIFICATION, and the cross-section is σ = ωε₂V/c, with V the supercell's volume.

A transition's energy is the cost of making the hole, plus the empty level's own energy, which in a metal is counted from the Fermi level. That holds a constant of the absorber's PAW file, so only differences between crystals have meaning. The absorbing atom can have a fuller PAW file than the others, with its hole or without, so one supercell's energy and count of electrons can differ from one absorbing element to the next. The holes are made on sites that are picked to differ in the ground state's core levels and in neighbours, and each stands for the sites that are most like it in both. Quadrupole transitions, spin–orbit coupling, vibrations, multiplets and the hole's lifetime are left out.

Polymorph S21 has the space group P1 and 38 atoms in its cell. Taken as metals: Y2Ti3Pb3H30, TiH2, Pb.

For reference, H2, TiH2, YH3 and Pb are relaxed in the same way and put through the same calculation. They made up the lowest mixture of competing phases at 0 K in the learned potential of the structure search. DFT may favour another mixture, so a sample that split could hold other phases, with other spectra.

### Y2Ti3Pb3H30, polymorph S21

Within 0.02 Å its space group is P1, and its cell of 38 atoms has these vectors in Å, which fix x, y and z: a₁ = (3.2810, -0.0005, -0.0046); a₂ = (0.0005, 3.4066, 0.0012); a₃ = (-0.0241, 1.6453, 41.2210). Each atom's number in VASP's tables for this cell (a supercell has its own), its site and its fractional coordinates are:

(This output is printed above, under “Field gradients at the nuclei of Y2Ti3Pb3H30, polymorph S21”.)

(This table is printed above, under “Field gradients at the nuclei of Y2Ti3Pb3H30, polymorph S21”.)

Its holes are made in a supercell of 152 atoms, in which a hole's images lie at least 6.8 Å away. It has no gap, so the electron stays in the cell, at the Fermi level.

A hole in Ti1's 1s shell, on a 5×5×1 mesh. The settings with the hole are below, and then the last cycles without it and with it.

```
ENCUT = 450
LREAL = Auto
NBANDS = 258
ISMEAR = 0
SIGMA = 0.1
NELECT = 379.0
METAGGA = R2SCAN
ICORELEVEL = 2
CLNT = 2
CLN = 1
CLL = 0
CLZ = 1

       N       E                     dE             d eps       ncg     rms          rms(c)
DAV:  62    -0.143847340432E+04    0.69728E-03   -0.55506E-04  7440   0.103E-01    0.370E-02
DAV:  63    -0.143847341336E+04   -0.90382E-05   -0.94588E-04  6225   0.399E-02
   1 F= -.14384734E+04 E0= -.14383952E+04  d E =-.156340E+00
the core state eigenenergies are
 121-  1s  -4907.9737  2s   -545.0864  2p   -452.9933

       N       E                     dE             d eps       ncg     rms          rms(c)
DAV:  28    -0.154657417192E+04   -0.12934E-03   -0.21960E-03  5610   0.617E-02    0.583E-02
DAV:  29    -0.154657416311E+04    0.88179E-05   -0.70311E-05  4650   0.222E-02
   1 F= -.15465742E+04 E0= -.15464998E+04  d E =-.148676E+00
```

The transitions use 1260 bands on a 6×6×1 mesh, and are amplified 900000 times. These are VASP's rows round the strongest, with the energy in eV on its own scale and ε₂ along xx, yy and zz, cut of the off-diagonal columns, which aren't used:

```
   4876.992452425755      0.127806602493      0.103833407670      0.063199336513
   4877.018199371336      0.177123561604      0.107358852861      0.062747322885
   4877.043946316918      0.219438486569      0.116791447274      0.078898652014
   4877.069693262500      0.221363116132      0.141013928779      0.101334525870
   4877.095440208082      0.202832305259      0.194730881004      0.121588725450
   4877.121187153663      0.200500217426      0.258007423001      0.130144432918
   4877.146934099245      0.206230229840      0.277832318119      0.118648690096
   4877.172681044827      0.186637993210      0.234423828113      0.097571469317
   4877.198427990409      0.147940468161      0.166341800263      0.086188034201
   4877.224174935990      0.123470573743      0.119682959223      0.087798460887
   4877.249921881572      0.122147388189      0.106621837578      0.091748858717
   4877.275668827154      0.136326068172      0.111948448014      0.092198865305
   4877.301415772736      0.160506304606      0.117681119499      0.092870728071
```

In the strongest row the mean of xx, yy and zz is 0.201, so before any further broadening σ = 4877.1 eV × (0.201/900000) × 1843 Å³/(ħc = 1973.3 eV Å) = 0.102 Mb, as 1 Å² is 100 Mb. The table's scale differs from the bands' by a constant, and on theirs that row is at 12.80 eV.

With the PAW file's arbitrary constant, the hole changes the energy by (-1546.500) − (-1438.395) = -108.105 eV, and the lowest empty level is at 1.252 eV, with the Fermi level at 1.246. So on the scale with that constant, which isn't the photon's energy, the transitions begin at -108.099 eV. This site stands for Ti1.

A hole in Ti2's 1s shell, on a 5×5×1 mesh. The settings with the hole are below, and then the last cycles without it and with it.

```
ENCUT = 450
LREAL = Auto
NBANDS = 258
ISMEAR = 0
SIGMA = 0.1
NELECT = 379.0
METAGGA = R2SCAN
ICORELEVEL = 2
CLNT = 2
CLN = 1
CLL = 0
CLZ = 1

       N       E                     dE             d eps       ncg     rms          rms(c)
DAV:  79    -0.143848704337E+04   -0.19531E-03   -0.47863E-03  7260   0.919E-02    0.906E-02
DAV:  80    -0.143848710477E+04   -0.61395E-04   -0.50497E-04  5910   0.378E-02
   1 F= -.14384871E+04 E0= -.14384089E+04  d E =-.156489E+00
the core state eigenenergies are
 121-  1s  -4908.0019  2s   -545.1682  2p   -453.0713

       N       E                     dE             d eps       ncg     rms          rms(c)
DAV:  30    -0.154641873763E+04    0.48612E-03   -0.16833E-03  6885   0.814E-02    0.546E-02
DAV:  31    -0.154641869112E+04    0.46510E-04   -0.14097E-03  5640   0.556E-02
   1 F= -.15464187E+04 E0= -.15463482E+04  d E =-.141008E+00
```

The transitions use 1260 bands on a 6×6×1 mesh, and are amplified 900000 times. These are VASP's rows round the strongest, with the energy in eV on its own scale and ε₂ along xx, yy and zz, cut of the off-diagonal columns, which aren't used:

```
   4876.893539329755      0.119975184567      0.112779620824      0.161950108617
   4876.919298448028      0.120905022268      0.107516131716      0.157570657880
   4876.945057566300      0.131884473406      0.113683447873      0.153459897186
   4876.970816684573      0.158444617971      0.131611686050      0.154893690992
   4876.996575802846      0.188703957325      0.172279970974      0.164570609130
   4877.022334921119      0.200380657582      0.227255090391      0.177300501862
   4877.048094039392      0.190652519460      0.251477150534      0.183641098655
   4877.073853157664      0.171708578556      0.227242120716      0.175950284351
   4877.099612275937      0.151482456413      0.190005111502      0.154920374788
   4877.125371394210      0.131181390835      0.171036249277      0.132958399069
   4877.151130512482      0.110603198629      0.164960662545      0.125445807183
   4877.176889630755      0.091551438862      0.145582534553      0.133146163303
   4877.202648749028      0.080089585123      0.113411892461      0.140735156015
```

In the strongest row the mean of xx, yy and zz is 0.209, so before any further broadening σ = 4877.0 eV × (0.209/900000) × 1843 Å³/(ħc = 1973.3 eV Å) = 0.106 Mb, as 1 Å² is 100 Mb. The table's scale differs from the bands' by a constant, and on theirs that row is at 12.70 eV.

With the PAW file's arbitrary constant, the hole changes the energy by (-1546.348) − (-1438.409) = -107.939 eV, and the lowest empty level is at 1.231 eV, with the Fermi level at 1.218. So on the scale with that constant, which isn't the photon's energy, the transitions begin at -107.926 eV. This site stands for Ti2.

A hole in Ti3's 1s shell, on a 5×5×1 mesh. The settings with the hole are below, and then the last cycles without it and with it.

```
ENCUT = 450
LREAL = Auto
NBANDS = 258
ISMEAR = 0
SIGMA = 0.1
NELECT = 379.0
METAGGA = R2SCAN
ICORELEVEL = 2
CLNT = 2
CLN = 1
CLL = 0
CLZ = 1

       N       E                     dE             d eps       ncg     rms          rms(c)
DAV:  29    -0.143848461121E+04   -0.70960E-04   -0.26044E-03  6750   0.709E-02    0.647E-01
DAV:  30    -0.143848452999E+04    0.81220E-04   -0.67026E-05  4935   0.252E-02
   1 F= -.14384845E+04 E0= -.14384058E+04  d E =-.157548E+00
the core state eigenenergies are
 121-  1s  -4907.7545  2s   -544.8965  2p   -452.8012

       N       E                     dE             d eps       ncg     rms          rms(c)
DAV:  27    -0.154668150977E+04    0.16587E-03   -0.35901E-04  5535   0.325E-02    0.102E-01
DAV:  28    -0.154668144866E+04    0.61110E-04   -0.61033E-05  4725   0.161E-02
   1 F= -.15466814E+04 E0= -.15466098E+04  d E =-.143315E+00
```

The transitions use 1260 bands on a 6×6×1 mesh, and are amplified 900000 times. These are VASP's rows round the strongest, with the energy in eV on its own scale and ε₂ along xx, yy and zz, cut of the off-diagonal columns, which aren't used:

```
   4878.067788659937      0.155654172366      0.109882363966      0.140237405492
   4878.093532644361      0.165594298254      0.127901868155      0.129879881764
   4878.119276628785      0.172683877434      0.148232974547      0.125974817241
   4878.145020613209      0.191690148192      0.163666476199      0.126678658444
   4878.170764597634      0.235588776086      0.179998870284      0.134434441970
   4878.196508582058      0.281024564142      0.204928266382      0.140807964430
   4878.222252566482      0.280574547914      0.223993662471      0.133609119138
   4878.247996550906      0.230655637195      0.210095524283      0.113151217558
   4878.273740535330      0.196289290688      0.170050036890      0.098458924501
   4878.299484519754      0.223372018667      0.144320404090      0.104330485039
   4878.325228504178      0.267723659075      0.152948163854      0.121452647388
   4878.350972488603      0.262345973048      0.173876582253      0.135150394146
   4878.376716473026      0.221460711165      0.173129414257      0.145631381999
```

In the strongest row the mean of xx, yy and zz is 0.213, so before any further broadening σ = 4878.2 eV × (0.213/900000) × 1843 Å³/(ħc = 1973.3 eV Å) = 0.108 Mb, as 1 Å² is 100 Mb. The table's scale differs from the bands' by a constant, and on theirs that row is at 13.87 eV.

With the PAW file's arbitrary constant, the hole changes the energy by (-1546.610) − (-1438.406) = -108.204 eV, and the lowest empty level is at 1.289 eV, with the Fermi level at 1.276. So on the scale with that constant, which isn't the photon's energy, the transitions begin at -108.191 eV. This site stands for Ti3.

The K edge of Y1 gave nothing, since the electrons didn't settle.

The K edge of Y2 gave nothing, since the electrons didn't settle.

### H2, a competing phase

It has no runs with a core hole.

### TiH2, a competing phase

Within 0.02 Å its space group is Fm-3m, and its cell of 3 atoms has these vectors in Å, which fix x, y and z: a₁ = (0.0000, 2.1968, 2.1968); a₂ = (2.1968, 0.0000, 2.1968); a₃ = (2.1968, 2.1968, 0.0000). Each atom's number in VASP's tables for this cell (a supercell has its own), its site and its fractional coordinates are:

```
  1 H1    0.75000 0.75000 0.75000
  2 H1    0.25000 0.25000 0.25000
  3 Ti1   0.50000 0.50000 0.50000
```

| Site | Atoms in the cell | Neighbours (within 1.2 times either atom's nearest, as they are or scaled by covalent radii, with no atom but hydrogen between; a cation among anions lists only those) |
| --- | --- | --- |
| H1 | 2 | 4 Ti at 1.90 Å; 6 H at 2.20 Å |
| Ti1 | 1 | 8 H at 1.90 Å |

Its holes are made in a supercell of 81 atoms, in which a hole's images lie at least 9.3 Å away. It has no gap, so the electron stays in the cell, at the Fermi level.

A hole in Ti1's 1s shell, on a 4×4×4 mesh. The settings with the hole are below, and then the last cycles without it and with it.

```
ENCUT = 450
LREAL = Auto
NBANDS = 200
ISMEAR = 0
SIGMA = 0.1
NELECT = 327.0
METAGGA = R2SCAN
ICORELEVEL = 2
CLNT = 2
CLN = 1
CLL = 0
CLZ = 1

       N       E                     dE             d eps       ncg     rms          rms(c)
DAV:  11    -0.581000025874E+03    0.34697E-03   -0.33366E-03  7491   0.332E-01    0.731E-02
DAV:  12    -0.581000003787E+03    0.22087E-04   -0.53787E-04  5799   0.136E-01
   1 F= -.58100000E+03 E0= -.58086771E+03  d E =-.264589E+00
the core state eigenenergies are
  55-  1s  -4902.8535  2s   -540.0467  2p   -447.9467

       N       E                     dE             d eps       ncg     rms          rms(c)
DAV:  17    -0.689202378662E+03    0.44417E-03   -0.34059E-04  5169   0.107E-01    0.169E-01
DAV:  18    -0.689202368749E+03    0.99136E-05   -0.25163E-04  5241   0.526E-02
   1 F= -.68920237E+03 E0= -.68907368E+03  d E =-.257369E+00
```

The transitions use 540 bands on a 5×5×5 mesh, and are amplified 900000 times. These are VASP's rows round the strongest, with the energy in eV on its own scale and ε₂ along xx, yy and zz, cut of the off-diagonal columns, which aren't used:

```
   4884.219252483902      0.347579519020      0.347579519020      0.347579519020
   4884.244792515843      0.368674437655      0.368674437655      0.368674437655
   4884.270332547785      0.416860649250      0.416860649250      0.416860649250
   4884.295872579727      0.535368042292      0.535368042292      0.535368042292
   4884.321412611669      0.718286869231      0.718286869231      0.718286869231
   4884.346952643611      0.883862858028      0.883862858028      0.883862858028
   4884.372492675553      0.951737096876      0.951737096876      0.951737096876
   4884.398032707494      0.887508183227      0.887508183227      0.887508183227
   4884.423572739436      0.727414440765      0.727414440765      0.727414440765
   4884.449112771378      0.570926591798      0.570926591798      0.570926591798
   4884.474652803320      0.482721644490      0.482721644490      0.482721644490
   4884.500192835262      0.466608352441      0.466608352441      0.466608352441
   4884.525732867204      0.498868689539      0.498868689539      0.498868689539
```

In the strongest row the mean of xx, yy and zz is 0.952, so before any further broadening σ = 4884.4 eV × (0.952/900000) × 573 Å³/(ħc = 1973.3 eV Å) = 0.15 Mb, as 1 Å² is 100 Mb. The table's scale differs from the bands' by a constant, and on theirs that row is at 20.02 eV.

With the PAW file's arbitrary constant, the hole changes the energy by (-689.074) − (-580.868) = -108.206 eV, and the lowest empty level is at 6.114 eV, with the Fermi level at 6.110. So on the scale with that constant, which isn't the photon's energy, the transitions begin at -108.203 eV. This site stands for Ti1.

### YH3, a competing phase

Within 0.02 Å its space group is P63cm, and its cell of 24 atoms has these vectors in Å, which fix x, y and z: a₁ = (6.3138, 0.0000, 0.0000); a₂ = (-3.1569, 5.4679, 0.0000); a₃ = (0.0000, 0.0000, 6.6003). Each atom's number in VASP's tables for this cell (a supercell has its own), its site and its fractional coordinates are:

(This output is printed above, under “Field gradients at the nuclei of Y2Ti3Pb3H30, polymorph S21”.)

(This table is printed above, under “Field gradients at the nuclei of Y2Ti3Pb3H30, polymorph S21”.)

Its holes are made in a supercell of 72 atoms, in which a hole's images lie at least 9.1 Å away. The electron leaves the cell, whose charge a uniform background cancels.

A hole in Y1's 1s shell, on a 3×3×3 mesh. The hole pulls an empty level down to the valence top or below it, and the gap, which is negative if an empty level of one spin lies under a filled one of the other, goes from 0.13 to 0.02 eV. Electrons flow into that level, and the charge may spread. The settings with the hole are below, and then the last cycles without it and with it.

```
ENCUT = 450
LREAL = Auto
NBANDS = 137
ISMEAR = 0
SIGMA = 0.03
METAGGA = R2SCAN
ICORELEVEL = 2
CLNT = 2
CLN = 1
CLL = 0
CLZ = 1
NELECT = 252.0

       N       E                     dE             d eps       ncg     rms          rms(c)
DAV:   5    -0.603622811213E+03   -0.70901E-04   -0.10719E-03  3183   0.840E-02    0.738E-02
DAV:   6    -0.603622840164E+03   -0.28950E-04   -0.35424E-05  1656   0.217E-02
   1 F= -.60362284E+03 E0= -.60362284E+03  d E =-.908487E-05
the core state eigenenergies are
  55-  1s -16944.8171  2s  -2333.8098  2p  -2081.9393  3s   -374.4162  3p   -291.4222
       3d   -154.4009

       N       E                     dE             d eps       ncg     rms          rms(c)
DAV:   9    -0.361096167459E+03    0.16260E-03   -0.11288E-03  3360   0.778E-02    0.461E-01
DAV:  10    -0.361096209830E+03   -0.42372E-04   -0.19663E-04  2464   0.403E-02
   1 F= -.36109621E+03 E0= -.36109562E+03  d E =-.117228E-02
```

The transitions use 512 bands on a 3×3×3 mesh, and are amplified 1e+07 times. These are VASP's rows round the strongest, with the energy in eV on its own scale and ε₂ along xx, yy and zz, cut of the off-diagonal columns, which aren't used:

```
  16875.803813284998      0.211648461709      0.175890723802      0.299485053149
  16875.828727529140      0.246249575961      0.211727050005      0.222949981092
  16875.853641773287      0.282418655092      0.285895418658      0.223216004545
  16875.878556017433      0.333855014008      0.385573784677      0.300548376710
  16875.903470261575      0.391519158491      0.488487869377      0.406997069746
  16875.928384505722      0.453904323955      0.575219325817      0.468106550321
  16875.953298749868      0.549768768289      0.616799815483      0.446309877049
  16875.978212994014      0.646829775228      0.585195551653      0.374886198705
  16876.003127238157      0.634030037786      0.497957833745      0.319602635535
  16876.028041482303      0.494189009561      0.411123843082      0.303708702281
  16876.052955726449      0.339089522409      0.341442228189      0.278318223044
  16876.077869970592      0.243674706402      0.262951450785      0.217611593627
  16876.102784214738      0.211435346026      0.191765209134      0.172194903448
```

In the strongest row the mean of xx, yy and zz is 0.538, so before any further broadening σ = 16876.0 eV × (0.538/1e+07) × 684 Å³/(ħc = 1973.3 eV Å) = 0.0314 Mb, as 1 Å² is 100 Mb. The table's scale differs from the bands' by a constant, and on theirs that row is at 12.67 eV.

With the PAW file's arbitrary constant, the hole changes the energy by (-361.096) − (-603.623) = 242.527 eV, and the lowest empty level is at 2.693 eV. So on the scale with that constant, which isn't the photon's energy, the transitions begin at 245.220 eV. This site stands for Y1.

### Pb, a competing phase

Within 0.02 Å its space group is Fm-3m, and its cell of 1 atom has these vectors in Å, which fix x, y and z: a₁ = (0.0000, 2.4837, 2.4837); a₂ = (2.4837, 0.0000, 2.4837); a₃ = (2.4837, 2.4837, 0.0000). Each atom's number in VASP's tables for this cell (a supercell has its own), its site and its fractional coordinates are:

```
  1 Pb1   0.50000 0.50000 0.50000
```

| Site | Atoms in the cell | Neighbours (within 1.2 times either atom's nearest, as they are or scaled by covalent radii, with no atom but hydrogen between; a cation among anions lists only those) |
| --- | --- | --- |
| Pb1 | 1 | 12 Pb at 3.51 Å |

Its holes are made in a supercell of 27 atoms, in which a hole's images lie at least 10.5 Å away. It has no gap, so the electron stays in the cell, at the Fermi level.

### The spectra

Each is the mean over directions and sites, broadened by a Gaussian of 0.7 eV and a Lorentzian of 0.4 eV. Energies are counted from where the reference's curve first reaches half its greatest height. Two crystals' maxima need not be the same features. So the reference's whole curve is moved, in steps of 0.01 eV up to 4 either way, and scaled, until it fits the other best by least squares, leaving out the last 4 eV. The misfit is the root mean square of what is left, as a share of the curve's own, and the shift is given only where that is under 15%. Transitions are kept up to 20 eV above the lowest empty level, or until bands run out, so an edge with weak low states ends soon after its main peak. A charged cell's images would raise a tightly bound final state by their energy and lower a free one by as much, so they aren't corrected for. The error bar is the largest of the difference between two crystals' image energies, the fit's own uncertainty, taken as half the range of shifts whose misfit is within a tenth of the best, and the spectra's step of 0.05 eV. Y's edge in Y2Ti3Pb3H30 has no result. Pb's edge in Y2Ti3Pb3H30 wasn't calculated.

#### Ti

The curves' zero, the half height of TiH2's, lies at -100.30 eV on the scale with the file's constant. The cross-sections are in Mb per atom.

| Energy (eV) | Y2Ti3Pb3H30 (S21) | TiH2 |
| --- | --- | --- |
| -10.90 | 0.0000837 | 0 |
| -10.65 | 0.000101 | 0.0000937 |
| -10.40 | 0.000122 | 0.000115 |
| -10.15 | 0.000148 | 0.000138 |
| -9.90 | 0.00018 | 0.000167 |
| -9.65 | 0.000221 | 0.000199 |
| -9.40 | 0.000275 | 0.000245 |
| -9.15 | 0.00035 | 0.000311 |
| -8.90 | 0.000464 | 0.000413 |
| -8.65 | 0.000674 | 0.000597 |
| -8.40 | 0.0011 | 0.000952 |
| -8.15 | 0.00191 | 0.00161 |
| -7.90 | 0.0031 | 0.00263 |
| -7.65 | 0.00434 | 0.00394 |
| -7.40 | 0.00535 | 0.00537 |
| -7.15 | 0.00621 | 0.00675 |
| -6.90 | 0.00702 | 0.00782 |
| -6.65 | 0.00776 | 0.00842 |
| -6.40 | 0.00854 | 0.00853 |
| -6.15 | 0.00949 | 0.00829 |
| -5.90 | 0.0105 | 0.00792 |
| -5.65 | 0.0113 | 0.00799 |
| -5.40 | 0.0119 | 0.00904 |
| -5.15 | 0.0124 | 0.0109 |
| -4.90 | 0.013 | 0.0126 |
| -4.65 | 0.0138 | 0.0132 |
| -4.40 | 0.0148 | 0.0127 |
| -4.15 | 0.0158 | 0.0117 |
| -3.90 | 0.0168 | 0.0111 |
| -3.65 | 0.0175 | 0.0118 |
| -3.40 | 0.0178 | 0.0138 |
| -3.15 | 0.0181 | 0.0161 |
| -2.90 | 0.0185 | 0.0177 |
| -2.65 | 0.0189 | 0.0184 |
| -2.40 | 0.0192 | 0.0181 |
| -2.15 | 0.0196 | 0.0171 |
| -1.90 | 0.0203 | 0.0156 |
| -1.65 | 0.0217 | 0.0138 |
| -1.40 | 0.024 | 0.0123 |
| -1.15 | 0.0271 | 0.012 |
| -0.90 | 0.0305 | 0.0139 |
| -0.65 | 0.0341 | 0.018 |
| -0.40 | 0.0376 | 0.0244 |
| -0.15 | 0.0405 | 0.0335 |
| +0.10 | 0.0425 | 0.0442 |
| +0.35 | 0.0438 | 0.0534 |
| +0.60 | 0.0447 | 0.0575 |
| +0.85 | 0.0447 | 0.0559 |
| +1.10 | 0.0438 | 0.0513 |
| +1.35 | 0.0432 | 0.0472 |
| +1.60 | 0.0433 | 0.0452 |
| +1.85 | 0.0438 | 0.0436 |
| +2.10 | 0.0443 | 0.0414 |
| +2.35 | 0.0455 | 0.0404 |
| +2.60 | 0.0479 | 0.0424 |
| +2.85 | 0.0508 | 0.0455 |
| +3.10 | 0.0539 | 0.0474 |
| +3.35 | 0.057 | 0.0482 |
| +3.60 | 0.0593 | 0.0505 |
| +3.85 | 0.0603 | 0.0549 |
| +4.10 | 0.0605 | 0.0588 |
| +4.35 | 0.0608 | 0.061 |
| +4.60 | 0.0612 | 0.0638 |
| +4.85 | 0.0614 | 0.0688 |
| +5.10 | 0.0613 | 0.074 |
| +5.35 | 0.0607 | 0.0763 |
| +5.60 | 0.0596 | 0.0759 |
| +5.85 | 0.0581 | 0.0744 |
| +6.10 | 0.0566 | 0.0704 |
| +6.35 | 0.0555 | 0.0628 |
| +6.60 | 0.0545 | 0.0544 |
| +6.85 | 0.0531 | 0.0496 |
| +7.10 | 0.0517 | 0.0484 |
| +7.35 | 0.0508 | 0.0489 |
| +7.60 | 0.05 | 0.0505 |
| +7.85 | 0.0483 | 0.053 |
| +8.10 | 0.0457 | 0.0543 |
| +8.35 | 0.0433 | 0.0533 |
| +8.60 | 0.0416 | 0.0518 |
| +8.85 | 0.0407 | 0.052 |
| +9.10 | 0.0405 | 0.0539 |
| +9.35 | 0.0403 | 0.0558 |
| +9.60 | 0.0397 | 0.0548 |
| +9.85 | 0.0389 | 0.0503 |
| +10.10 | 0.0383 | 0.0448 |
| +10.35 | 0.0376 | 0.0393 |
| +10.60 | 0.0369 | 0.0334 |
| +10.85 | 0.0362 | 0.0277 |

| Element | Phase | Fitted shift (eV) | The fit's uncertainty (eV) | Difference of image energies (eV) |
| --- | --- | --- | --- | --- |
| Ti | Y2Ti3Pb3H30 (S21) | -0.67 | 0.35 | none |

| Element | Phase | Reference | Up to five most prominent maxima, in eV (height in Mb) | Misfit to the reference (%) | Shift that aligns them (eV) |
| --- | --- | --- | --- | --- | --- |
| Ti | Y2Ti3Pb3H30 (S21) | TiH2 | +4.9 (0.0614) | 14.0 | -0.67 ± 0.35 |
| Ti | TiH2 | TiH2 | -2.6 (0.0184), +0.6 (0.0576), +5.4 (0.0764), +8.1 (0.0543), +9.4 (0.0559) | the reference |  |

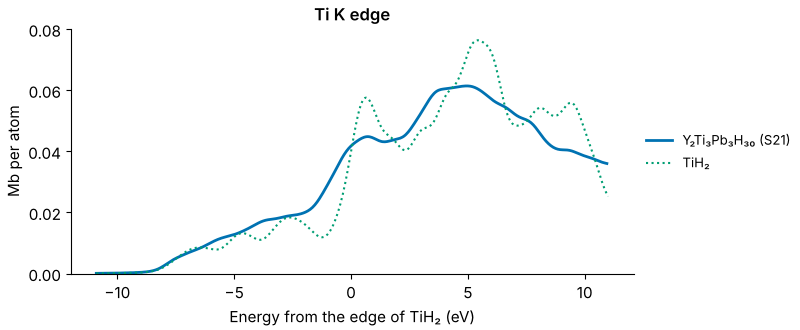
The K edges of a powder of Y2Ti3Pb3H30 (S21) and of its competing phases, with a whole core hole, in r²SCAN. Lines are broadened by a Gaussian of 0.7 eV and a Lorentzian of 0.4 eV. The hole's lifetime isn't included, and would blur a heavy element's edge much more.

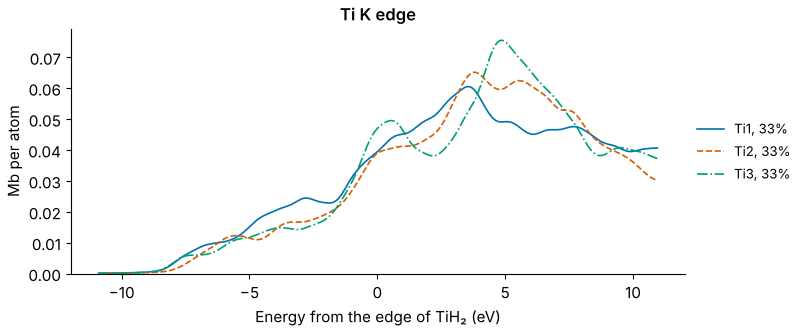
The K edges of single sites of Y2Ti3Pb3H30 (S21), each with the share of the element's atoms that it stands for.

### Wall times

Each is the whole time from the start to the converged result. Like runs can differ several times over from one machine to another.

```
VASP, r²SCAN, ground state, a hole in Ti1's 1s and its K edge, Y2Ti3Pb3H30 (S21), 152 atoms, 450 eV, 5×5×1 k-points, then 1260 bands on 6×6×1: 55.4 min on 60 virtual CPU cores (AMD EPYC)
VASP, r²SCAN, ground state, a hole in Ti2's 1s and its K edge, Y2Ti3Pb3H30 (S21), 152 atoms, 450 eV, 5×5×1 k-points, then 1260 bands on 6×6×1: 57.9 min on 60 virtual CPU cores (AMD EPYC)
VASP, r²SCAN, ground state, a hole in Ti3's 1s and its K edge, Y2Ti3Pb3H30 (S21), 152 atoms, 450 eV, 5×5×1 k-points, then 1260 bands on 6×6×1: 61.1 min on 60 virtual CPU cores (AMD EPYC)
VASP, r²SCAN, ground state, a hole in Ti1's 1s and its K edge, TiH2, 81 atoms, 450 eV, 4×4×4 k-points, then 540 bands on 5×5×5: 7.0 min on 60 virtual CPU cores (AMD EPYC)
VASP, r²SCAN, ground state, a hole in Y1's 1s and its K edge, YH3, 72 atoms, 450 eV, 3×3×3 k-points, then 512 bands on 3×3×3: 6.0 min on 16 virtual CPU cores (AMD EPYC)
```
